# Simulated properties of Sc2Ti3Si3H30, polymorph S52

The nominal charges in Sc2Ti3Si3H30 are Sc +3, Ti +4, Si +4 and H -1. A structure search gave the polymorphs and their orderings their names. “The learned potential” is the interatomic potential of that search. PET-MAD and PET-OMat are open learned potentials, and are named wherever they're used. Our DFT code, like VASP, is a plane-wave DFT code. These logs supplement a report on the compound, whose other calculations supply the inputs that aren't derived here.

S52, an ordered state, as relaxed in r²SCAN+rVV10 with no U, in fractional coordinates:
P1; a 3.149, b 5.692, c 25.132, α 83.9, β 87.4, γ 90.0
Sc 0.198 0.929 0.436
Sc 0.775 0.012 0.224
Ti 0.238 0.240 0.327
Ti 0.709 0.466 0.405
Ti 0.278 0.494 0.216
Si 0.805 0.704 0.140
Si 0.748 0.573 0.297
Si 0.731 0.894 0.347
H 0.102 0.981 0.529
H 0.565 0.933 0.631
H 0.183 0.856 0.743
H 0.917 0.343 0.931
H 0.383 0.287 0.046
H 0.774 0.251 0.946
H 0.980 0.305 0.681
H 0.636 0.291 0.818
H 0.694 0.164 0.457
H 0.230 0.868 0.531
H 0.212 0.278 0.399
H 0.805 0.974 0.139
H 0.291 0.205 0.180
H 0.275 0.208 0.068
H 0.781 0.352 0.206
H 0.463 0.400 0.581
H 0.118 0.402 0.688
H 0.499 0.350 0.797
H 0.121 0.814 0.861
H 0.338 0.800 0.997
H 0.010 0.861 0.884
H 0.702 0.837 0.643
H 0.023 0.767 0.755
H 0.687 0.719 0.463
H 0.535 0.410 0.553
H 0.202 0.593 0.426
H 0.276 0.814 0.221
H 0.263 0.186 0.256
H 0.454 0.751 0.974
H 0.827 0.679 0.081
Sc has 6 or 8 H at 1.94–2.17 Å; Ti has 2 to 6 H at 1.80–2.14 Å; Si has 0 or 2 H at 1.49–1.54 Å; H–H contacts of 0.74–0.76 Å; Ti–Si contacts of 2.52–2.53 Å; Ti–Ti contacts of 2.92–3.01 Å.
By those neighbours, the Sc polyhedra share edges and faces with one another and form chains; the Ti polyhedra share corners and edges with one another and form chains; no two Si share an anion. All the bonds between cations and anions together form isolated groups and sheets.

A calculation below may use another cell or other axes, or relax the structure again.

## Elastic constants of Sc2Ti3Si3H30, polymorph S52

The elastic tensor says how hard the crystal is to deform in each way, and so whether it is mechanically stable, how stiff a polycrystal or a film of it would be, and how fast sound travels in it. It is found here by straining the cell a little, relaxing the atoms and reading the stress.

### The set-up

The calculations are in VASP, with the projector augmented-wave method, plane waves up to 600 eV and r²SCAN+rVV10. The cell has 38 atoms, and its k-mesh is 13×7×2, centred on Γ. Since it is treated as a metal, as this cell has no gap at rest in this functional without spin polarisation, the levels are filled by linear tetrahedra, without Blöchl's correction and ignoring SIGMA, and the strains are twice the usual ones. Both lessen the swing of the shear constants with the mesh. There is no spin polarisation or spin–orbit coupling. Every distorted cell keeps that mesh and the same Fourier grids, of which the finer is 48×90×360, so that the errors of the grids cancel between cells. VASP calculates one fixed geometry at a time, which is called a point, and a quasi-Newton optimiser outside it moves the atoms between points, with a first guess at the curvatures that it corrects as it goes. The first point of a run starts from rough orbitals in PBE.

These settings move the minimum a little, so the cell was relaxed again, from where an earlier relaxation had ended, and then the atoms alone. The points' volumes were 447.40, 439.05, 447.30, 447.05, 447.09, 446.35, 446.77, 445.78, 446.14, 444.58, 445.07, 445.07, 445.07, 445.07, 445.07, 445.07, 445.07, 445.07, 445.07, 445.07 and 445.07 Å³. The second is a deliberate change, which tests the stress against the energy. A soft crystal's stress depends strongly on where its atoms sit, so the limit on forces is 3 meV/Å, or 6 after eight points. VASP's input for the last of these points was:

```
ENCUT = 600
PREC = Normal
LASPH = True
GGA_COMPAT = False
LMAXMIX = 6
LREAL = False
ISIF = 2
ALGO = Normal
EDIFF = 1.9e-06
NELM = 100
NELMIN = 14
NBANDS = 85
ISMEAR = -4
SIGMA = 0.03
NGXF = 48
NGYF = 90
NGZF = 360
NGX = 20
NGY = 36
NGZ = 160
AMIX = 0.4
AMIX_MAG = 0.6
BMIX_MAG = 0.3
AMIN = 0.1
METAGGA = R2SCAN
LUSE_VDW = True
IVDW_NL = 2
BPARAM = 11.95
CPARAM = 0.0093
```

At the first point the electrons settled in these cycles, whose columns are the step, the energy in eV, its change, the change of the band energy, the number of evaluations, and the residuals of the orbitals and of the density:

```
DAV:   1    -0.207127304020E+03   -0.20713E+03   -0.26270E+00 24144   0.122E+01    0.279E+00
DAV:   2    -0.207396028821E+03   -0.26872E+00   -0.31063E+00 28408   0.961E+00    0.429E+00
DAV:   3    -0.206999379899E+03    0.39665E+00   -0.18166E+00 28704   0.755E+00    0.193E+00
DAV:   4    -0.207013241843E+03   -0.13862E-01   -0.14826E-01 28720   0.240E+00    0.127E+00
DAV:   5    -0.207009666753E+03    0.35751E-02   -0.71880E-02 29056   0.197E+00    0.568E-01
DAV:   6    -0.207011581744E+03   -0.19150E-02   -0.61008E-02 28424   0.171E+00    0.640E-01
DAV:   7    -0.207003590232E+03    0.79915E-02   -0.23727E-02 28248   0.107E+00    0.133E-01
DAV:   8    -0.207003717305E+03   -0.12707E-03   -0.16756E-03 28256   0.310E-01    0.631E-02
DAV:   9    -0.207003574735E+03    0.14257E-03   -0.43749E-04 28232   0.151E-01    0.350E-02
DAV:  10    -0.207003510128E+03    0.64606E-04   -0.15057E-04 27952   0.902E-02    0.177E-02
DAV:  11    -0.207003476863E+03    0.33266E-04   -0.51025E-05 24816   0.469E-02    0.119E-02
DAV:  12    -0.207003477566E+03   -0.70296E-06   -0.53400E-05 24760   0.328E-02    0.721E-03
DAV:  13    -0.207003474465E+03    0.31007E-05   -0.90170E-06 20880   0.217E-02    0.462E-03
DAV:  14    -0.207003474788E+03   -0.32322E-06   -0.62746E-06 19464   0.137E-02
```

For each point the next listing has VASP's last cycle, its energy in eV and its stress, and then the largest force. The stress is in kbar, in the order xx, yy, zz, xy, yz, zx, and is positive in compression. Below, stresses are multiplied by −0.1, to be in GPa and positive in tension, and are put in the order xx, yy, zz, yz, xz, xy.

```
point 1
DAV:  14    -0.207003474788E+03   -0.32322E-06   -0.62746E-06 19464   0.137E-02
   1 F= -.20700347E+03 E0= -.20700347E+03  d E =0.000000E+00
  in kB      -4.35690    -5.73183    -6.99117    -0.03642     0.46094     0.00662
  largest force 84.9 meV/Å
point 2
DAV:  12    -0.206996939825E+03   -0.17060E-05   -0.21462E-06 18272   0.173E-02
   1 F= -.20699694E+03 E0= -.20699694E+03  d E =0.000000E+00
  in kB      -0.80226    -2.08657    -4.69261    -0.03259     0.44717    -0.01702
  largest force 81.3 meV/Å
point 3
DAV:  12    -0.207005915326E+03    0.10184E-05   -0.46130E-06 21448   0.192E-02
   1 F= -.20700592E+03 E0= -.20700592E+03  d E =0.000000E+00
  in kB      -5.28746    -5.82799    -5.58861    -0.00005    -0.06672     0.02924
  largest force 34.0 meV/Å
point 4
DAV:  10    -0.207004831294E+03   -0.28977E-06   -0.22100E-06 15896   0.168E-02
   1 F= -.20700483E+03 E0= -.20700483E+03  d E =0.000000E+00
  in kB      -6.00124    -5.71262    -5.14532     0.00741     0.07882     0.03378
  largest force 55.7 meV/Å
point 5
DAV:   9    -0.207006555501E+03   -0.10713E-05   -0.13195E-05 24688   0.243E-02
   1 F= -.20700656E+03 E0= -.20700656E+03  d E =0.000000E+00
  in kB      -5.83899    -5.68583    -6.14329     0.00185     0.01317     0.01194
  largest force 35.2 meV/Å
point 6
DAV:  10    -0.207006523489E+03   -0.18544E-05   -0.27212E-06 15952   0.210E-02
   1 F= -.20700652E+03 E0= -.20700652E+03  d E =0.000000E+00
  in kB      -5.79037    -5.58332    -5.52277     0.00919    -0.04229     0.00678
  largest force 47.2 meV/Å
point 7
DAV:   9    -0.207007012950E+03    0.11551E-05   -0.58005E-06 16264   0.223E-02
   1 F= -.20700701E+03 E0= -.20700701E+03  d E =0.000000E+00
  in kB      -5.81340    -5.74817    -5.79576     0.00757     0.03777     0.01305
  largest force 20.2 meV/Å
point 8
DAV:  10    -0.207006910037E+03   -0.70460E-06   -0.11244E-05 14680   0.302E-02
   1 F= -.20700691E+03 E0= -.20700691E+03  d E =0.000000E+00
  in kB      -5.64250    -5.64841    -5.55177     0.00067    -0.10725     0.02785
  largest force 28.0 meV/Å
point 9
DAV:   9    -0.207007200141E+03    0.12587E-05   -0.29107E-06 13072   0.192E-02
   1 F= -.20700720E+03 E0= -.20700720E+03  d E =0.000000E+00
  in kB      -5.79942    -5.72568    -5.72895     0.00004    -0.01250     0.01562
  largest force 9.2 meV/Å
point 10
DAV:  11    -0.207007211102E+03    0.69604E-06   -0.31352E-06 17200   0.192E-02
   1 F= -.20700721E+03 E0= -.20700721E+03  d E =0.000000E+00
  in kB      -5.74453    -5.74185    -5.75518    -0.00811    -0.10108     0.08171
  largest force 40.4 meV/Å
point 11
DAV:   9    -0.207007448744E+03    0.17758E-05   -0.75613E-06 16312   0.233E-02
   1 F= -.20700745E+03 E0= -.20700745E+03  d E =0.000000E+00
  in kB      -5.78767    -5.76219    -5.73939    -0.00700    -0.07207     0.01309
  largest force 12.9 meV/Å
point 12
DAV:   5    -0.207007446957E+03   -0.66365E-07   -0.62743E-07 10256   0.105E-02
   1 F= -.20700745E+03 E0= -.20700745E+03  d E =0.000000E+00
  in kB      -5.76360    -5.73925    -5.70554    -0.00683    -0.06180     0.01360
  largest force 13.2 meV/Å
point 13
DAV:   8    -0.207007269814E+03    0.12304E-05   -0.11923E-05 24472   0.363E-02
   1 F= -.20700727E+03 E0= -.20700727E+03  d E =0.000000E+00
  in kB      -6.06923    -6.28705    -5.93991    -0.01619     0.03044     0.09661
  largest force 38.8 meV/Å
point 14
DAV:   8    -0.207007550448E+03    0.54223E-06   -0.23894E-06 15648   0.198E-02
   1 F= -.20700755E+03 E0= -.20700755E+03  d E =0.000000E+00
  in kB      -5.87660    -5.96464    -5.82399    -0.01252    -0.02454     0.07784
  largest force 9.3 meV/Å
point 15
DAV:   7    -0.207007599163E+03   -0.95410E-06   -0.42092E-06 16760   0.210E-02
   1 F= -.20700760E+03 E0= -.20700760E+03  d E =0.000000E+00
  in kB      -5.88726    -5.95828    -5.80099    -0.01142     0.00806     0.09091
  largest force 6.1 meV/Å
point 16
DAV:  14    -0.207007656566E+03   -0.25730E-07   -0.23098E-07 10168   0.586E-03
   1 F= -.20700766E+03 E0= -.20700766E+03  d E =0.000000E+00
  in kB      -5.89674    -5.94900    -5.80409    -0.00879     0.03825     0.08474
  largest force 8.1 meV/Å
point 17
DAV:  14    -0.207007755436E+03   -0.16348E-07   -0.18255E-07 10304   0.543E-03
   1 F= -.20700776E+03 E0= -.20700776E+03  d E =0.000000E+00
  in kB      -5.84846    -5.89767    -5.78041    -0.01038    -0.02619     0.16077
  largest force 9.5 meV/Å
point 18
DAV:  14    -0.207007884860E+03   -0.74215E-08   -0.23205E-07 10384   0.643E-03
   1 F= -.20700788E+03 E0= -.20700788E+03  d E =0.000000E+00
  in kB      -5.86320    -5.89255    -5.80026    -0.00502    -0.06598     0.19391
  largest force 8.3 meV/Å
point 19
DAV:  14    -0.207007961724E+03   -0.13400E-07   -0.13670E-07 10368   0.523E-03
   1 F= -.20700796E+03 E0= -.20700796E+03  d E =0.000000E+00
  in kB      -5.84319    -5.87787    -5.82304    -0.00945    -0.09273     0.18152
  largest force 8.2 meV/Å
point 20
DAV:  14    -0.207008032623E+03   -0.23681E-07   -0.14929E-07 10424   0.481E-03
   1 F= -.20700803E+03 E0= -.20700803E+03  d E =0.000000E+00
  in kB      -5.85816    -5.87707    -5.76867    -0.00797    -0.04530     0.18955
  largest force 3.1 meV/Å
point 21
DAV:  14    -0.207008032673E+03   -0.11032E-08   -0.88997E-09  9656   0.109E-03
   1 F= -.20700803E+03 E0= -.20700803E+03  d E =0.000000E+00
  in kB      -5.86162    -5.88091    -5.77231    -0.00795    -0.04547     0.18944
  largest force 3.0 meV/Å
```

The last point's cell, and its atoms' positions in Å and forces in eV/Å, follow. The atoms are in the order 30 H, 3 Si, 2 Sc and 3 Ti.

```
  volume of cell :      445.07
      direct lattice vectors                 reciprocal lattice vectors
     3.162870300  0.000000925  0.003165248     0.316183470 -0.000233539 -0.014945336
     0.003971576  5.684901331 -0.004810751     0.000018686  0.175888690 -0.018723803
     1.171917534  2.634780024 24.751910950    -0.000040430  0.000034215  0.040399193

 POSITION                                       TOTAL-FORCE (eV/Angst)
 -----------------------------------------------------------------------------------
      0.93634      6.98286     13.12219         0.000230     -0.000946      0.000414
      2.46881      6.95491     15.63870        -0.001061      0.001097     -0.000994
      1.33267      6.82272     18.37009        -0.000991     -0.001080      0.000146
      4.11825      4.36901     23.03896         0.000696      0.000750     -0.000757
      1.29155      1.72776      1.07025        -0.001755     -0.001541      0.001922
      3.71764      3.86260     23.40781        -0.000771     -0.001147      0.001065
      3.86600      3.53003     16.86241         0.000292      0.000535     -0.000088
      2.85078      3.86753     20.31256        -0.001243      0.001281     -0.000685
      2.73715      2.17127     11.34671        -0.000183      0.000087      0.000321
      1.35732      6.35682     13.16896        -0.000303      0.000228     -0.000538
      1.14831      2.66072      9.88265        -0.000100     -0.000063     -0.000110
      2.73798      5.89579      3.41819        -0.000674      0.000114     -0.000243
      1.15256      1.64027      4.43487         0.000149      0.000542      0.000404
      1.04055      1.38284      1.68113         0.001060      0.001712     -0.001572
      2.73421      2.54361      5.08021        -0.000066      0.000103     -0.000272
      2.17939      3.79707     14.40633        -0.000401     -0.000375      0.001998
      1.14104      4.10997     17.01709        -0.000712     -0.000417     -0.000315
      2.39236      4.09174     19.77174         0.000984     -0.000857      0.001473
      1.36028      6.77229     21.29589        -0.000238     -0.000040      0.001016
      2.30209      7.17005     24.65174         0.000566     -0.000751     -0.000985
      4.18841      7.15277     21.84253         0.000493     -0.000847     -0.001158
      2.91812      6.43386     15.92084         0.000671     -0.001268      0.000737
      3.98612      6.38795     18.69575         0.000697      0.001088     -0.000203
      2.72222      5.32998     11.48014        -0.000106     -0.000303      0.000606
      2.34023      3.78700     13.67789        -0.000182     -0.000044     -0.000941
      1.14642      4.52039     10.56273        -0.000113     -0.000109     -0.000357
      1.15404      5.21053      5.45352         0.000092      0.000335      0.000013
      1.14999      1.73513      6.33646         0.000126     -0.000317     -0.000234
      2.59807      6.83045     24.05958        -0.001098      0.000734      0.000693
      2.74059      4.06110      1.98484         0.000039     -0.000576      0.000173
      2.73781      4.35888      3.44198        -0.000069     -0.000183     -0.000060
      2.73132      4.05392      7.36507        -0.000089      0.000176     -0.000740
      2.73321      6.01803      8.58918        -0.000032      0.000744     -0.001964
      1.14876      6.45835     10.81795         0.000263      0.000993      0.000399
      2.73173      0.65885      5.53975         0.001193      0.000807     -0.000694
      1.14851      2.24401      8.10235         0.001663      0.000890     -0.000970
      2.72912      3.74816     10.04788         0.000021     -0.000089      0.002554
      1.15263      3.37301      5.34065         0.000955     -0.001263     -0.000056
 -----------------------------------------------------------------------------------
    total drift:                               -0.001305      0.002535      0.001951
```

This is the unstrained structure of polymorph S52. Reduced by its symmetry, with the conventional cell in Å and degrees and one atom of each site, it is:

```
P1; a 3.163, b 5.685, c 24.919, α 84.0, β 87.2, γ 90.0
Sc 0.200 0.933 0.437
Sc 0.781 0.012 0.224
Ti 0.242 0.243 0.327
Ti 0.712 0.471 0.406
Ti 0.284 0.493 0.216
Si 0.813 0.702 0.139
Si 0.753 0.575 0.298
Si 0.734 0.898 0.347
H 0.098 0.983 0.530
H 0.545 0.931 0.632
H 0.145 0.856 0.742
H 0.957 0.337 0.931
H 0.392 0.284 0.043
H 0.825 0.241 0.946
H 0.970 0.305 0.681
H 0.597 0.300 0.821
H 0.695 0.169 0.458
H 0.231 0.872 0.532
H 0.215 0.283 0.399
H 0.813 0.973 0.138
H 0.298 0.205 0.179
H 0.304 0.212 0.068
H 0.788 0.352 0.205
H 0.473 0.398 0.582
H 0.105 0.404 0.688
H 0.460 0.350 0.799
H 0.110 0.792 0.861
H 0.358 0.800 0.996
H 0.996 0.849 0.882
H 0.683 0.834 0.643
H 0.979 0.774 0.755
H 0.688 0.723 0.464
H 0.535 0.410 0.553
H 0.204 0.597 0.427
H 0.282 0.814 0.220
H 0.269 0.187 0.256
H 0.460 0.751 0.972
H 0.836 0.677 0.080
Sc has 6 or 8 H at 1.94–2.18 Å; Ti has 2 to 6 H at 1.80–2.13 Å; Si has 0 or 2 H at 1.49–1.54 Å; H–H contacts of 0.74–0.76 Å; Ti–Si contacts of 2.51–2.53 Å; Ti–Ti contacts of 2.92–2.98 Å.
```

Tensors and directions refer to the frame that has x along a and y along b. In it the conventional cell's vectors, in Å, are:

```
a = 3.1629 0.0000 0.0032
b = 0.0040 5.6849 -0.0048
c = 1.1719 2.6348 24.7519
```

### The strained cells

Hooke's law in Voigt's notation is σ = C ε, where the indices 1 to 6 stand for xx, yy, zz, yz, xz and xy, and a shear is the engineering strain, twice the tensor's entry. The symmetry of this cell leaves 21 independent constants. Each strain gives six stresses, and 6 strains fix them all. Each is taken with both signs, and half the difference of the two stresses is used, which cancels the stress at rest and the term of second order. In each run the first point has the atoms carried along by the strain, and the later ones relax them at a fixed cell. The last geometry is calculated again, from its own orbitals, since the stress settles later than the energy. The forces' change between such repeats is their noise, and can take them a little over the limit.

Strain 1 is ε₄ = 3%.

```
point 1
DAV:  15    -0.206960443595E+03   -0.20137E-07   -0.58307E-06 19464   0.116E-02
   1 F= -.20696044E+03 E0= -.20696044E+03  d E =0.000000E+00
  in kB      -4.07274    -4.11257    -7.38199     0.38693   -11.29106     0.44074
  largest force 305.8 meV/Å
point 2
DAV:  13    -0.207000376167E+03   -0.17814E-07   -0.22948E-06 17856   0.181E-02
   1 F= -.20700038E+03 E0= -.20700038E+03  d E =0.000000E+00
  in kB      -6.04910    -6.04470    -5.11954     0.16234    -0.18449     0.18875
  largest force 132.9 meV/Å
point 3
DAV:  10    -0.206997761566E+03   -0.14030E-05   -0.11627E-05 22288   0.325E-02
   1 F= -.20699776E+03 E0= -.20699776E+03  d E =0.000000E+00
  in kB      -5.35831    -5.31771    -5.21225    -0.21855     0.02051     0.32216
  largest force 106.8 meV/Å
point 4
DAV:  10    -0.207003737119E+03   -0.99133E-06   -0.67817E-06 20960   0.302E-02
   1 F= -.20700374E+03 E0= -.20700374E+03  d E =0.000000E+00
  in kB      -5.95516    -5.94945    -5.71058    -0.12512    -0.90606     0.31662
  largest force 98.6 meV/Å
point 5
DAV:  14    -0.207004849628E+03   -0.37477E-07   -0.38877E-07 10712   0.828E-03
   1 F= -.20700485E+03 E0= -.20700485E+03  d E =0.000000E+00
  in kB      -5.78967    -5.87828    -5.75378    -0.05158    -0.67259     0.21712
  largest force 25.3 meV/Å
point 6
DAV:  14    -0.207005543874E+03   -0.18486E-07   -0.22389E-07 10368   0.560E-03
   1 F= -.20700554E+03 E0= -.20700554E+03  d E =0.000000E+00
  in kB      -5.84048    -5.84505    -5.72488    -0.03022    -0.40523     0.23020
  largest force 18.0 meV/Å
point 7
DAV:  14    -0.207005801303E+03   -0.12235E-07   -0.14845E-07 10304   0.496E-03
   1 F= -.20700580E+03 E0= -.20700580E+03  d E =0.000000E+00
  in kB      -5.91149    -5.91341    -5.82433    -0.02311    -0.40732     0.15975
  largest force 9.1 meV/Å
point 8
DAV:  14    -0.207005960709E+03   -0.21687E-07   -0.21723E-07 10304   0.576E-03
   1 F= -.20700596E+03 E0= -.20700596E+03  d E =0.000000E+00
  in kB      -5.82880    -5.86154    -5.88796    -0.02468    -0.42760     0.21691
  largest force 8.6 meV/Å
point 9
DAV:  14    -0.207006071043E+03   -0.17066E-07   -0.16499E-07 10296   0.498E-03
   1 F= -.20700607E+03 E0= -.20700607E+03  d E =0.000000E+00
  in kB      -5.86186    -5.86935    -5.88033    -0.02634    -0.35206     0.16858
  largest force 4.7 meV/Å
point 10
DAV:  14    -0.207006071095E+03   -0.14124E-08   -0.13280E-08  9936   0.129E-03
   1 F= -.20700607E+03 E0= -.20700607E+03  d E =0.000000E+00
  in kB      -5.86210    -5.87018    -5.88110    -0.02631    -0.35203     0.16851
  largest force 4.7 meV/Å
```

The last point's cell, positions and forces are:

```
  volume of cell :      444.97
      direct lattice vectors                 reciprocal lattice vectors
     3.162870300  0.000048400  0.003165200     0.316183469 -0.000009362 -0.014945195
     0.003971600  5.684829100  0.080462700     0.000018686  0.176209196 -0.021366941
     1.171917500  3.006058700 24.791432700    -0.000040429 -0.000571901  0.040407771

 POSITION                                       TOTAL-FORCE (eV/Angst)
 -----------------------------------------------------------------------------------
      0.93642      7.01205     13.22533        -0.001002      0.002108     -0.000087
      2.47441      7.15223     15.72759         0.002678     -0.003774      0.000557
      1.32644      7.07864     18.46647         0.000002     -0.000411     -0.000922
      4.11464      4.71256     23.10388         0.000306      0.000722     -0.000171
      1.29293      1.89369      1.09279        -0.000227     -0.001757     -0.000098
      3.71560      4.20536     23.47339        -0.000117      0.000328      0.000552
      3.85229      3.79183     16.91522         0.001078      0.001254      0.000367
      2.85217      4.18980     20.39951         0.000023      0.000886      0.000830
      2.74283      2.23283     11.37832        -0.000395      0.001944     -0.000456
      1.36724      6.39218     13.26144         0.001168     -0.001674      0.000688
      1.15397      2.74373      9.92077        -0.000149      0.001028     -0.000077
      2.74209      6.07256      3.50509         0.000028     -0.000545     -0.000212
      1.15788      1.80303      4.45802        -0.000129      0.000327      0.000279
      1.03356      1.56819      1.71067         0.000531      0.000297     -0.000035
      2.73946      2.69682      5.11663        -0.000139     -0.000146      0.000663
      2.15130      3.89622     14.47505        -0.001424     -0.000958      0.002475
      1.12931      4.36491     17.08847        -0.001485     -0.002579     -0.000354
      2.38996      4.40116     19.85685        -0.000219     -0.000220     -0.000263
      1.35903      7.10571     21.39032        -0.000641      0.000680      0.001120
      2.31422      7.56300     24.74937         0.000641     -0.000479     -0.000834
      4.18721      7.48472     21.93807         0.000426     -0.000515     -0.001107
      2.91594      6.63435     16.02766        -0.002515      0.001854     -0.000568
      3.97972      6.64752     18.79657        -0.000162     -0.000105      0.000646
      2.72783      5.39036     11.55794        -0.000229     -0.000681     -0.000666
      2.32018      3.86264     13.74923         0.000342      0.000804     -0.004288
      1.15207      4.59423     10.62692        -0.000155      0.000840      0.000903
      1.15944      5.35817      5.52852        -0.000126     -0.000316      0.000336
      1.15541      1.86998      6.36101        -0.000057     -0.000716      0.000748
      2.57756      7.23558     24.13530        -0.000830      0.001218      0.001509
      2.74518      4.25893      2.04410        -0.000035      0.000430      0.000620
      2.74235      4.53557      3.50565         0.000059      0.001025      0.000963
      2.73680      4.17403      7.42390         0.000001      0.002035      0.001072
      2.73887      6.12025      8.67709         0.000078     -0.003647     -0.000932
      1.15436      6.52808     10.91279        -0.000214     -0.000660     -0.000831
      2.73709      0.80535      5.54782         0.001128      0.000701     -0.001020
      1.15419      2.35339      8.13442         0.000854      0.002354     -0.003420
      2.73478      3.82904     10.10189        -0.000154     -0.001573      0.002153
      1.15785      3.52211      5.38958         0.001061     -0.000078     -0.000140
 -----------------------------------------------------------------------------------
    total drift:                               -0.000376      0.001404      0.002114
```

Strain 1 reversed is ε₄ = −3%.

```
point 1
DAV:  21    -0.206962145113E+03    0.13995E-05   -0.57415E-06 17240   0.239E-02
   1 F= -.20696215E+03 E0= -.20696215E+03  d E =0.000000E+00
  in kB      -7.39701    -6.71322    -3.32542    -0.38730    11.07514    -0.10755
  largest force 304.9 meV/Å
point 2
DAV:  13    -0.206998599298E+03   -0.70203E-06   -0.30135E-06 18432   0.200E-02
   1 F= -.20699860E+03 E0= -.20699860E+03  d E =0.000000E+00
  in kB      -5.85981    -5.33548    -6.16965     0.13040    -0.15564     0.38720
  largest force 133.9 meV/Å
point 3
DAV:  11    -0.207001384874E+03   -0.12382E-05   -0.90177E-06 22240   0.247E-02
   1 F= -.20700138E+03 E0= -.20700138E+03  d E =0.000000E+00
  in kB      -5.72450    -6.34074    -6.71574    -0.00725     0.06132     0.06723
  largest force 117.0 meV/Å
point 4
DAV:  10    -0.207005385003E+03    0.47385E-08   -0.29459E-06 17152   0.199E-02
   1 F= -.20700539E+03 E0= -.20700539E+03  d E =0.000000E+00
  in kB      -5.90049    -5.73099    -5.69916    -0.03341     0.97234     0.10212
  largest force 66.1 meV/Å
point 5
DAV:  14    -0.207006475154E+03   -0.15718E-07   -0.29003E-07 11152   0.578E-03
   1 F= -.20700648E+03 E0= -.20700648E+03  d E =0.000000E+00
  in kB      -5.98468    -6.08531    -5.98415     0.02286     0.82596     0.23877
  largest force 38.0 meV/Å
point 6
DAV:  14    -0.207007036705E+03   -0.30610E-07   -0.22213E-07 10312   0.704E-03
   1 F= -.20700704E+03 E0= -.20700704E+03  d E =0.000000E+00
  in kB      -5.89896    -5.87952    -5.85339     0.03532     0.42656     0.19014
  largest force 6.0 meV/Å
point 7
DAV:  14    -0.207007203141E+03   -0.33384E-07   -0.25143E-07 10304   0.618E-03
   1 F= -.20700720E+03 E0= -.20700720E+03  d E =0.000000E+00
  in kB      -5.95434    -6.02017    -5.99157     0.02155     0.35440     0.22331
  largest force 12.3 meV/Å
point 8
DAV:  14    -0.207007390040E+03   -0.32335E-07   -0.17302E-07 10304   0.551E-03
   1 F= -.20700739E+03 E0= -.20700739E+03  d E =0.000000E+00
  in kB      -5.98048    -5.99174    -5.97095     0.02614     0.30803     0.20794
  largest force 30.5 meV/Å
point 9
DAV:  14    -0.207007480856E+03   -0.22403E-07   -0.12893E-07 10296   0.482E-03
   1 F= -.20700748E+03 E0= -.20700748E+03  d E =0.000000E+00
  in kB      -5.94637    -5.94793    -5.82306     0.03288     0.15493     0.19165
  largest force 28.1 meV/Å
point 10
DAV:  14    -0.207007578037E+03   -0.13115E-08   -0.12051E-07 10248   0.395E-03
   1 F= -.20700758E+03 E0= -.20700758E+03  d E =0.000000E+00
  in kB      -5.92128    -5.95503    -5.84276     0.01498     0.18919     0.22344
  largest force 19.7 meV/Å
point 11
DAV:  14    -0.207007712398E+03   -0.22459E-07   -0.17713E-07 10304   0.540E-03
   1 F= -.20700771E+03 E0= -.20700771E+03  d E =0.000000E+00
  in kB      -5.94845    -5.96996    -5.85808     0.00634     0.23960     0.18735
  largest force 31.8 meV/Å
point 12
DAV:  14    -0.207007858645E+03   -0.32396E-07   -0.19060E-07 10344   0.504E-03
   1 F= -.20700786E+03 E0= -.20700786E+03  d E =0.000000E+00
  in kB      -5.81986    -5.88940    -5.74393    -0.00512     0.23036     0.24369
  largest force 23.7 meV/Å
point 13
DAV:  14    -0.207007975272E+03   -0.21169E-07   -0.18443E-07 10288   0.528E-03
   1 F= -.20700798E+03 E0= -.20700798E+03  d E =0.000000E+00
  in kB      -5.97440    -5.96247    -5.92770     0.00971     0.25361     0.22200
  largest force 44.0 meV/Å
point 14
DAV:  14    -0.207008063098E+03   -0.21068E-07   -0.21686E-07 10304   0.602E-03
   1 F= -.20700806E+03 E0= -.20700806E+03  d E =0.000000E+00
  in kB      -5.97034    -6.04194    -5.90956     0.06766     0.20292     0.23448
  largest force 37.0 meV/Å
point 15
DAV:  14    -0.207008127077E+03   -0.13693E-07   -0.15922E-07 10288   0.540E-03
   1 F= -.20700813E+03 E0= -.20700813E+03  d E =0.000000E+00
  in kB      -5.85617    -5.92408    -5.91204     0.05144     0.11427     0.17396
  largest force 48.5 meV/Å
point 16
DAV:  14    -0.207008152702E+03   -0.18703E-07   -0.20054E-07 10288   0.610E-03
   1 F= -.20700815E+03 E0= -.20700815E+03  d E =0.000000E+00
  in kB      -5.91397    -5.89133    -5.75809    -0.11646     0.14343     0.39053
  largest force 67.3 meV/Å
point 17
DAV:  14    -0.207008256010E+03   -0.62919E-08   -0.15448E-07 10288   0.480E-03
   1 F= -.20700826E+03 E0= -.20700826E+03  d E =0.000000E+00
  in kB      -5.92114    -5.91426    -5.72113     0.06187     0.12165     0.20397
  largest force 54.2 meV/Å
point 18
DAV:  14    -0.207008256426E+03    0.50189E-06   -0.46483E-06 22800   0.136E-02
   1 F= -.20700826E+03 E0= -.20700826E+03  d E =0.000000E+00
  in kB      -5.89853    -5.89120    -5.70005     0.06011     0.11921     0.20370
  largest force 55.0 meV/Å
point 19
DAV:  14    -0.207008360167E+03   -0.17832E-07   -0.15990E-07 12144   0.357E-03
   1 F= -.20700836E+03 E0= -.20700836E+03  d E =0.000000E+00
  in kB      -5.89218    -5.95258    -5.81550     0.02916     0.16309     0.23876
  largest force 3.6 meV/Å
point 20
DAV:  14    -0.207008360228E+03   -0.14315E-08   -0.11917E-08 12072   0.102E-03
   1 F= -.20700836E+03 E0= -.20700836E+03  d E =0.000000E+00
  in kB      -5.89141    -5.95162    -5.81379     0.02915     0.16306     0.23863
  largest force 3.0 meV/Å
```

The last point's cell, positions and forces are:

```
  volume of cell :      444.97
      direct lattice vectors                 reciprocal lattice vectors
     3.162870300 -0.000046600  0.003165200     0.316183470 -0.000457823 -0.014952203
     0.003971600  5.684973500 -0.090084300     0.000018689  0.175647354 -0.016089092
     1.171917500  2.263501300 24.712389300    -0.000040429  0.000640348  0.040408798

 POSITION                                       TOTAL-FORCE (eV/Angst)
 -----------------------------------------------------------------------------------
      0.93413      1.26087     13.10233         0.000583     -0.000199     -0.000395
      2.44770      6.86059     15.54244        -0.000264     -0.000237     -0.000478
      1.30517      6.62530     18.21372        -0.000121     -0.000676     -0.001043
      4.13018      3.89729     23.01028         0.000043      0.000334     -0.000080
      1.22823      1.54495      1.03993        -0.001213     -0.000582      0.000140
      3.73384      3.38033     23.36911        -0.000286     -0.000385     -0.000124
      3.85416      3.36928     16.79832        -0.000870     -0.000657     -0.000525
      2.82457      3.64954     20.31104         0.000301      0.000304      0.000475
      2.74354      2.11337     11.30789         0.000127      0.000370      0.000709
      1.36490      6.32436     13.06656        -0.000343      0.000270     -0.000616
      1.15480      2.58195      9.83697         0.000045     -0.000629     -0.000203
      2.74342      5.72160      3.32563         0.000961     -0.000080     -0.000377
      1.15950      1.48095      4.40510         0.000230      0.000118     -0.000070
      1.09550      1.21208      1.69307         0.000911      0.000484     -0.000218
      2.74109      2.39377      5.03690         0.000164     -0.000008     -0.000650
      2.18709      3.73334     14.35004        -0.000215      0.000310     -0.000907
      1.10080      3.96693     16.96270         0.000646      0.000856      0.000598
      2.37756      3.77260     19.72980        -0.000355     -0.000602     -0.000650
      1.40003      6.25150     21.22309         0.000177     -0.000972      0.001460
      2.29950      6.66572     24.55253         0.000196     -0.000390      0.000267
      4.18547      6.67196     21.70891        -0.000288      0.000663     -0.001669
      2.88773      6.31408     15.78889         0.000399     -0.000392      0.000721
      3.95709      6.26992     18.62320         0.000181      0.002004      0.001125
      2.72839      5.27390     11.39448         0.000092      0.000261     -0.000114
      2.34138      3.72730     13.62011        -0.000210      0.000110      0.000604
      1.15288      4.45190     10.48808         0.000095      0.000793     -0.000324
      1.16113      5.06639      5.36933         0.000084      0.000404      0.001257
      1.15703      1.60396      6.30481         0.000190      0.000591     -0.000548
      2.60754      6.33470     23.96173        -0.000205      0.000448     -0.000239
      2.74700      3.86672      1.91877        -0.000056     -0.000179      0.000206
      2.74411      4.18509      3.37136        -0.000076     -0.000207      0.000182
      2.73827      3.93818      7.29867         0.000313     -0.000419     -0.000744
      2.74005      5.92059      8.49295         0.000113      0.000421     -0.000444
      1.15521      6.39324     10.71517        -0.000142      0.001036      0.000662
      2.73886      0.51590      5.52457        -0.000322      0.000378      0.000629
      1.15561      2.13926      8.06281        -0.000462     -0.000650      0.001070
      2.73564      3.67205      9.98574        -0.000367     -0.002446      0.001651
      1.15953      3.22722      5.28458        -0.000054     -0.000444     -0.001341
 -----------------------------------------------------------------------------------
    total drift:                               -0.001437      0.001251      0.002368
```

Strain 2 is ε₅ = 3%.

```
point 1
DAV:  21    -0.206968169195E+03   -0.15150E-05   -0.12351E-05 22168   0.252E-02
   1 F= -.20696817E+03 E0= -.20696817E+03  d E =0.000000E+00
  in kB      -5.35311    -5.25253    -4.12747     0.50511     0.27992    -9.73865
  largest force 347.7 meV/Å
point 2
DAV:  13    -0.207004539186E+03    0.31999E-07   -0.18691E-06 18280   0.183E-02
   1 F= -.20700454E+03 E0= -.20700454E+03  d E =0.000000E+00
  in kB      -5.67734    -5.89912    -5.53436     0.02281    -0.20733    -0.82362
  largest force 53.7 meV/Å
point 3
DAV:  10    -0.207005846138E+03   -0.17667E-06   -0.21279E-06 16336   0.208E-02
   1 F= -.20700585E+03 E0= -.20700585E+03  d E =0.000000E+00
  in kB      -5.93017    -5.81272    -5.73575     0.03713    -0.06757    -0.62322
  largest force 32.7 meV/Å
point 4
DAV:   9    -0.207006217487E+03    0.88767E-06   -0.12479E-05 23528   0.273E-02
   1 F= -.20700622E+03 E0= -.20700622E+03  d E =0.000000E+00
  in kB      -5.91300    -6.00553    -5.85127     0.05447     0.19749    -0.55932
  largest force 31.4 meV/Å
point 5
DAV:  14    -0.207007131502E+03   -0.26552E-07   -0.23964E-07 10480   0.560E-03
   1 F= -.20700713E+03 E0= -.20700713E+03  d E =0.000000E+00
  in kB      -5.92153    -6.02681    -5.84725     0.01032    -0.08132    -0.55886
  largest force 15.3 meV/Å
point 6
DAV:  14    -0.207007533407E+03   -0.44836E-07   -0.30334E-07 10328   0.656E-03
   1 F= -.20700753E+03 E0= -.20700753E+03  d E =0.000000E+00
  in kB      -5.92551    -5.92582    -5.75730     0.01470    -0.04667    -0.42921
  largest force 7.1 meV/Å
point 7
DAV:  14    -0.207008106299E+03    0.28695E-07   -0.36748E-07 11256   0.823E-03
   1 F= -.20700811E+03 E0= -.20700811E+03  d E =0.000000E+00
  in kB      -5.95860    -5.98250    -5.91946     0.03038    -0.05770    -0.27465
  largest force 13.2 meV/Å
point 8
DAV:  14    -0.207008549573E+03   -0.26412E-07   -0.44710E-07 11080   0.751E-03
   1 F= -.20700855E+03 E0= -.20700855E+03  d E =0.000000E+00
  in kB      -6.00581    -5.94127    -5.96691     0.00858    -0.03024    -0.15086
  largest force 24.0 meV/Å
point 9
DAV:  14    -0.207008837124E+03   -0.27642E-07   -0.16708E-07 10328   0.518E-03
   1 F= -.20700884E+03 E0= -.20700884E+03  d E =0.000000E+00
  in kB      -5.92564    -5.93944    -5.88545    -0.00292    -0.05247    -0.06109
  largest force 16.6 meV/Å
point 10
DAV:  14    -0.207008837634E+03    0.50776E-06   -0.48086E-06 22776   0.138E-02
   1 F= -.20700884E+03 E0= -.20700884E+03  d E =0.000000E+00
  in kB      -5.90874    -5.92045    -5.86946    -0.00405    -0.05517    -0.06204
  largest force 16.1 meV/Å
point 11
DAV:  14    -0.207008992171E+03   -0.97789E-08   -0.15868E-07 12144   0.438E-03
   1 F= -.20700899E+03 E0= -.20700899E+03  d E =0.000000E+00
  in kB      -5.97272    -5.98474    -5.90293     0.00181    -0.03711    -0.05162
  largest force 4.5 meV/Å
point 12
DAV:  14    -0.207009096541E+03    0.11308E-07   -0.17036E-07 12144   0.538E-03
   1 F= -.20700910E+03 E0= -.20700910E+03  d E =0.000000E+00
  in kB      -5.89717    -5.89090    -5.95989     0.02290    -0.02161    -0.12588
  largest force 41.4 meV/Å
point 13
DAV:  14    -0.207009298492E+03   -0.40811E-07   -0.19278E-07 12144   0.492E-03
   1 F= -.20700930E+03 E0= -.20700930E+03  d E =0.000000E+00
  in kB      -6.04316    -6.02839    -6.06801     0.04040    -0.00009    -0.22157
  largest force 31.9 meV/Å
point 14
DAV:  14    -0.207009403818E+03   -0.12908E-07   -0.11107E-07 12144   0.401E-03
   1 F= -.20700940E+03 E0= -.20700940E+03  d E =0.000000E+00
  in kB      -5.95633    -5.99358    -5.92157     0.02482    -0.04966    -0.13167
  largest force 7.8 meV/Å
point 15
DAV:  14    -0.207009489596E+03   -0.98407E-08   -0.13390E-07 12144   0.465E-03
   1 F= -.20700949E+03 E0= -.20700949E+03  d E =0.000000E+00
  in kB      -5.92284    -5.94277    -5.90330     0.01853    -0.08291    -0.11905
  largest force 5.7 meV/Å
point 16
DAV:  14    -0.207009681856E+03   -0.58417E-08   -0.20071E-07 12144   0.442E-03
   1 F= -.20700968E+03 E0= -.20700968E+03  d E =0.000000E+00
  in kB      -5.97067    -5.97726    -6.02610     0.00090    -0.04070    -0.05200
  largest force 31.3 meV/Å
point 17
DAV:  14    -0.207009823569E+03   -0.11865E-07   -0.15629E-07 12144   0.423E-03
   1 F= -.20700982E+03 E0= -.20700982E+03  d E =0.000000E+00
  in kB      -5.93564    -5.93861    -6.02979     0.01909    -0.09547    -0.03324
  largest force 16.3 meV/Å
point 18
DAV:  14    -0.207009920876E+03   -0.29794E-07   -0.12194E-07 12144   0.410E-03
   1 F= -.20700992E+03 E0= -.20700992E+03  d E =0.000000E+00
  in kB      -5.93248    -5.94011    -5.97043     0.01956    -0.07390    -0.03100
  largest force 5.9 meV/Å
point 19
DAV:  14    -0.207009920896E+03   -0.10195E-08   -0.69813E-09 11424   0.893E-04
   1 F= -.20700992E+03 E0= -.20700992E+03  d E =0.000000E+00
  in kB      -5.93537    -5.94288    -5.97306     0.01971    -0.07398    -0.03098
  largest force 5.8 meV/Å
```

The last point's cell, positions and forces are:

```
  volume of cell :      444.97
      direct lattice vectors                 reciprocal lattice vectors
     3.162917800  0.000000900  0.050608300     0.316478855 -0.000233538 -0.019692519
     0.003899400  5.684901300 -0.004751200     0.000299612  0.175888691 -0.018728297
     1.543196200  2.634780000 24.769489800    -0.000646563  0.000034216  0.040408891

 POSITION                                       TOTAL-FORCE (eV/Angst)
 -----------------------------------------------------------------------------------
      0.97227      6.98539     13.13212         0.000601     -0.000835      0.000325
      2.50957      6.94515     15.68202        -0.001616      0.001174     -0.000521
      1.30909      6.81998     18.37771        -0.002643     -0.001389      0.001952
      1.44481      4.34008     23.04916         0.000593      0.000129     -0.000153
      1.43149      1.72220      1.06847        -0.001436     -0.002664      0.004364
      4.23306      3.80563     23.45626        -0.000510     -0.000335     -0.000609
      3.98130      3.53828     16.89924         0.002141      0.003322      0.000794
      3.11204      3.97834     20.43808        -0.000381      0.000217     -0.000757
      2.79130      2.17779     11.37702         0.000091      0.000075      0.000138
      1.38709      6.35539     13.18120        -0.000292      0.000858     -0.000166
      1.22426      2.66807      9.88926         0.000236     -0.000068     -0.000000
      2.90642      5.90275      3.44917         0.000116     -0.000014      0.000060
      1.30803      1.64773      4.44182         0.000206     -0.000056      0.000052
      1.23873      1.39413      1.70911         0.001977      0.003182     -0.004484
      2.88000      2.55100      5.11080         0.000258      0.000039      0.000182
      2.42812      3.79271     14.45519        -0.000321     -0.000018     -0.000087
      1.23239      4.11788     17.06258        -0.002436     -0.002866     -0.000701
      2.65254      4.07879     19.86221         0.000443     -0.001271      0.000357
      1.97089      6.65178     21.32027        -0.001090      0.000987      0.002405
      2.85606      7.14616     24.69193        -0.000076     -0.000008     -0.000052
      1.63644      7.10294     21.80702         0.001593     -0.000989     -0.002484
      2.94708      6.43322     15.99745         0.000998     -0.000943      0.000738
      3.98073      6.44235     18.83899         0.003232      0.002013     -0.000790
      2.77476      5.33641     11.50926         0.000168      0.000063     -0.000007
      2.53679      3.78209     13.71717        -0.000248      0.000009      0.000376
      1.21221      4.52788     10.56833         0.000089      0.000238     -0.000019
      1.29451      5.21791      5.46062         0.000158     -0.000094     -0.000080
      1.27746      1.74231      6.34323         0.000348     -0.000151      0.000039
      3.13638      6.82877     24.08018        -0.000186     -0.000308     -0.000372
      2.93008      4.06731      2.01627         0.000145      0.000040     -0.000154
      2.90629      4.36585      3.47302         0.000139     -0.000011     -0.000185
      2.84407      4.06128      7.39564         0.000225      0.000073     -0.000476
      2.82841      6.02568      8.61929         0.000218      0.000057      0.000753
      1.21169      6.46552     10.82432        -0.001632      0.000790      0.000788
      2.87114      0.66616      5.57035         0.000207     -0.000167     -0.000345
      1.25082      2.25157      8.10893        -0.000096     -0.000434     -0.000011
      2.80252      3.75555     10.07884        -0.001601     -0.000739     -0.002359
      1.29447      3.38022      5.34768         0.000382      0.000093      0.001488
 -----------------------------------------------------------------------------------
    total drift:                                0.000833      0.002835      0.002911
```

Strain 2 reversed is ε₅ = −3%.

```
point 1
DAV:  14    -0.206964871514E+03    0.23845E-06   -0.72919E-06 20288   0.152E-02
   1 F= -.20696487E+03 E0= -.20696487E+03  d E =0.000000E+00
  in kB      -5.72454    -6.08356    -6.69585    -0.52281    -0.25049    10.15252
  largest force 365.4 meV/Å
point 2
DAV:  13    -0.207001008989E+03    0.15061E-06   -0.17897E-06 18216   0.186E-02
   1 F= -.20700101E+03 E0= -.20700101E+03  d E =0.000000E+00
  in kB      -5.63600    -5.81913    -5.46515     0.03459    -0.02776     1.16630
  largest force 53.9 meV/Å
point 3
DAV:  10    -0.207001281624E+03   -0.12291E-05   -0.89844E-06 23224   0.335E-02
   1 F= -.20700128E+03 E0= -.20700128E+03  d E =0.000000E+00
  in kB      -5.91845    -5.63308    -5.49082    -0.08856    -0.37288     0.82282
  largest force 53.2 meV/Å
point 4
DAV:  10    -0.207003097822E+03   -0.85133E-06   -0.40553E-06 19184   0.204E-02
   1 F= -.20700310E+03 E0= -.20700310E+03  d E =0.000000E+00
  in kB      -5.78539    -5.77550    -5.61895    -0.13488     0.01275     0.98401
  largest force 33.3 meV/Å
point 5
DAV:  14    -0.207003867279E+03    0.52751E-10   -0.27424E-07 10800   0.537E-03
   1 F= -.20700387E+03 E0= -.20700387E+03  d E =0.000000E+00
  in kB      -5.85882    -5.92549    -5.74906    -0.00407     0.00331     0.97159
  largest force 20.5 meV/Å
point 6
DAV:  14    -0.207004249350E+03   -0.32152E-07   -0.30165E-07 10280   0.684E-03
   1 F= -.20700425E+03 E0= -.20700425E+03  d E =0.000000E+00
  in kB      -5.81876    -5.80230    -5.63569    -0.02516    -0.05292     0.83087
  largest force 7.0 meV/Å
point 7
DAV:  14    -0.207004545845E+03   -0.18144E-07   -0.18614E-07 10288   0.568E-03
   1 F= -.20700455E+03 E0= -.20700455E+03  d E =0.000000E+00
  in kB      -5.86985    -5.88391    -5.69593    -0.03453     0.01330     0.75005
  largest force 11.7 meV/Å
point 8
DAV:  14    -0.207004879693E+03   -0.16975E-07   -0.35775E-07 10832   0.799E-03
   1 F= -.20700488E+03 E0= -.20700488E+03  d E =0.000000E+00
  in kB      -5.83122    -5.80374    -5.68894    -0.01530    -0.02523     0.64581
  largest force 16.3 meV/Å
point 9
DAV:  14    -0.207005092595E+03   -0.10553E-07   -0.16970E-07 10280   0.539E-03
   1 F= -.20700509E+03 E0= -.20700509E+03  d E =0.000000E+00
  in kB      -5.82039    -5.81609    -5.62290    -0.00899    -0.03277     0.54424
  largest force 16.3 meV/Å
point 10
DAV:  14    -0.207005306466E+03   -0.15311E-07   -0.35522E-07 10656   0.745E-03
   1 F= -.20700531E+03 E0= -.20700531E+03  d E =0.000000E+00
  in kB      -5.82278    -5.86897    -5.80292    -0.03558     0.07989     0.55619
  largest force 78.2 meV/Å
point 11
DAV:  14    -0.207005573304E+03    0.43143E-07   -0.28085E-07 10952   0.652E-03
   1 F= -.20700557E+03 E0= -.20700557E+03  d E =0.000000E+00
  in kB      -5.82771    -5.82068    -5.63186     0.00008    -0.05278     0.54933
  largest force 23.2 meV/Å
point 12
DAV:  14    -0.207005769767E+03   -0.62446E-08   -0.36303E-07 10360   0.686E-03
   1 F= -.20700577E+03 E0= -.20700577E+03  d E =0.000000E+00
  in kB      -5.80542    -5.79422    -5.59312    -0.02432    -0.05446     0.41636
  largest force 27.0 meV/Å
point 13
DAV:  14    -0.207005914609E+03   -0.14313E-07   -0.18929E-07 10304   0.557E-03
   1 F= -.20700591E+03 E0= -.20700591E+03  d E =0.000000E+00
  in kB      -5.82115    -5.82726    -5.77593    -0.03962    -0.00866     0.40052
  largest force 23.0 meV/Å
point 14
DAV:  14    -0.207006033624E+03   -0.52014E-08   -0.14129E-07 10304   0.469E-03
   1 F= -.20700603E+03 E0= -.20700603E+03  d E =0.000000E+00
  in kB      -5.86153    -5.84339    -5.79117    -0.02332    -0.01565     0.38565
  largest force 12.0 meV/Å
point 15
DAV:  14    -0.207006142666E+03    0.61818E-08   -0.16311E-07 10304   0.459E-03
   1 F= -.20700614E+03 E0= -.20700614E+03  d E =0.000000E+00
  in kB      -5.82055    -5.78262    -5.66145    -0.05657    -0.00024     0.29129
  largest force 28.8 meV/Å
point 16
DAV:  14    -0.207006266294E+03   -0.33742E-09   -0.14818E-07 10304   0.507E-03
   1 F= -.20700627E+03 E0= -.20700627E+03  d E =0.000000E+00
  in kB      -5.82955    -5.79500    -5.75456    -0.04567    -0.04453     0.29768
  largest force 10.2 meV/Å
point 17
DAV:  14    -0.207006385406E+03    0.88467E-08   -0.17389E-07 10344   0.523E-03
   1 F= -.20700639E+03 E0= -.20700639E+03  d E =0.000000E+00
  in kB      -5.85005    -5.81282    -5.88321    -0.03606    -0.03753     0.30065
  largest force 21.0 meV/Å
point 18
DAV:  14    -0.207006474145E+03   -0.10825E-07   -0.12665E-07 10336   0.493E-03
   1 F= -.20700647E+03 E0= -.20700647E+03  d E =0.000000E+00
  in kB      -5.84680    -5.80333    -5.85946    -0.02332    -0.07393     0.27494
  largest force 18.6 meV/Å
point 19
DAV:  14    -0.207006474178E+03   -0.70577E-09   -0.84175E-09  9704   0.979E-04
   1 F= -.20700647E+03 E0= -.20700647E+03  d E =0.000000E+00
  in kB      -5.84925    -5.80622    -5.86205    -0.02327    -0.07420     0.27502
  largest force 18.6 meV/Å
point 20
DAV:  14    -0.207006474509E+03    0.34795E-06   -0.47516E-06 22824   0.135E-02
   1 F= -.20700647E+03 E0= -.20700647E+03  d E =0.000000E+00
  in kB      -5.82722    -5.78360    -5.84081    -0.02521    -0.07601     0.27401
  largest force 18.9 meV/Å
point 21
DAV:  14    -0.207006510083E+03   -0.11220E-07   -0.15155E-07 12144   0.423E-03
   1 F= -.20700651E+03 E0= -.20700651E+03  d E =0.000000E+00
  in kB      -5.82214    -5.76723    -5.79429    -0.03706    -0.04542     0.24164
  largest force 4.1 meV/Å
point 22
DAV:  14    -0.207006510147E+03   -0.18190E-08   -0.17932E-08 12108   0.129E-03
   1 F= -.20700651E+03 E0= -.20700651E+03  d E =0.000000E+00
  in kB      -5.82237    -5.76747    -5.79392    -0.03706    -0.04547     0.24202
  largest force 3.2 meV/Å
```

The last point's cell, positions and forces are:

```
  volume of cell :      444.97
      direct lattice vectors                 reciprocal lattice vectors
     3.162822800  0.000000900 -0.044277900     0.316030398 -0.000233542 -0.010204879
     0.004043800  5.684901300 -0.004870400    -0.000262229  0.175888691 -0.018727736
     0.800638800  2.634780000 24.734332200     0.000565687  0.000034216  0.040407678

 POSITION                                       TOTAL-FORCE (eV/Angst)
 -----------------------------------------------------------------------------------
      0.91477      6.97973     13.10566         0.000256     -0.000298     -0.000372
      2.44733      6.99483     15.58035        -0.000329      0.000408     -0.000340
      1.40294      6.87900     18.37480         0.000657      0.000744      0.000502
      3.52905      4.35086     23.05529         0.000362      0.000089     -0.000603
      1.04599      1.69480      1.04879        -0.000661     -0.000344      0.000380
      3.14767      3.80820     23.39148         0.000278     -0.000289      0.000098
      0.57465      3.57100     16.86252        -0.000470     -0.000691      0.000781
      2.61729      3.83934     20.22805         0.000091     -0.000848     -0.000305
      2.69806      2.17309     11.30939        -0.000007     -0.000124     -0.000109
      1.34480      6.35954     13.14652        -0.000401      0.000314     -0.000559
      1.08745      2.66218      9.86855         0.000044     -0.000093     -0.000395
      2.58061      5.89809      3.38268        -0.000494     -0.000009     -0.000354
      1.01101      1.64229      4.42122         0.000027     -0.000058     -0.000213
      0.90135      1.42374      1.72749         0.000733      0.000324     -0.000653
      2.60223      2.54550      5.04276        -0.000012      0.000093     -0.000059
      1.92689      3.80767     14.35717         0.000362      0.000086     -0.000751
      1.01487      4.15734     16.98650         0.000879      0.000833     -0.000561
      2.17344      4.05169     19.67080         0.000049      0.000609      0.000142
      0.73192      6.71503     21.26739        -0.000692     -0.000370     -0.000027
      1.71679      7.13930     24.62798        -0.000075     -0.000095      0.000376
      3.49830      7.07273     21.73993        -0.000659     -0.000019      0.000343
      2.89003      6.46370     15.85409         0.000660     -0.000292     -0.000071
      0.87283      6.43065     18.64010        -0.000476     -0.000436     -0.000184
      2.68483      5.33050     11.44270         0.000015      0.000251     -0.000190
      2.13040      3.79128     13.63948        -0.000443      0.000215      0.000892
      1.09574      4.52219     10.54691         0.000082      0.000479     -0.000103
      1.02797      5.21241      5.44054         0.000046      0.000024     -0.000418
      1.03700      1.73692      6.32252        -0.000089      0.000108     -0.000350
      1.98772      6.82683     24.00954        -0.000611     -0.000077     -0.000165
      2.56139      4.06425      1.94773        -0.000120      0.000047      0.000321
      2.58056      4.36127      3.40482         0.000522      0.000043     -0.000105
      2.63347      4.05554      7.32726        -0.000067     -0.000004     -0.000102
      2.65348      6.01988      8.55081        -0.000041      0.000146      0.000586
      1.10151      6.45973     10.80325         0.000081      0.000234      0.000329
      2.60680      0.66061      5.50252         0.000172      0.000179     -0.000717
      1.06181      2.24587      8.08826        -0.000512      0.000288      0.000183
      2.67081      3.74981     10.00955         0.001222     -0.000608      0.002921
      1.02460      3.37485      5.32689        -0.000378     -0.000858     -0.000148
 -----------------------------------------------------------------------------------
    total drift:                                0.000364      0.001455      0.003266
```

Strain 3 is ε₆ = 3%.

```
point 1
DAV:  14    -0.206949621284E+03    0.27012E-06   -0.72555E-06 20088   0.150E-02
   1 F= -.20694962E+03 E0= -.20694962E+03  d E =0.000000E+00
  in kB      -5.35837    -5.25993    -5.28041   -14.00063     0.31264     0.70654
  largest force 359.0 meV/Å
point 2
DAV:  10    -0.206970051230E+03   -0.46066E-06   -0.45050E-06 18856   0.218E-02
   1 F= -.20697005E+03 E0= -.20697005E+03  d E =0.000000E+00
  in kB      -5.70150    -5.94831    -5.87602    -8.44208     0.01467     0.00364
  largest force 39.8 meV/Å
point 3
DAV:   9    -0.206969422969E+03    0.90361E-06   -0.10799E-05 24152   0.265E-02
   1 F= -.20696942E+03 E0= -.20696942E+03  d E =0.000000E+00
  in kB      -5.45026    -5.51890    -5.70360    -8.73060    -0.15917     0.46988
  largest force 52.1 meV/Å
point 4
DAV:   9    -0.206970890954E+03    0.11922E-06   -0.99065E-06 24704   0.238E-02
   1 F= -.20697089E+03 E0= -.20697089E+03  d E =0.000000E+00
  in kB      -5.83518    -5.79595    -5.87515    -8.79772     0.04992     0.04629
  largest force 12.7 meV/Å
point 5
DAV:  14    -0.206971071484E+03   -0.37433E-07   -0.37151E-07 10312   0.953E-03
   1 F= -.20697107E+03 E0= -.20697107E+03  d E =0.000000E+00
  in kB      -5.72158    -5.79773    -5.77948    -8.92525     0.03053     0.35318
  largest force 13.6 meV/Å
point 6
DAV:  14    -0.206971165300E+03   -0.52619E-07   -0.25783E-07 10144   0.780E-03
   1 F= -.20697117E+03 E0= -.20697117E+03  d E =0.000000E+00
  in kB      -5.69292    -5.78345    -5.83175    -8.86476    -0.05565     0.24893
  largest force 11.8 meV/Å
point 7
DAV:  14    -0.206971218502E+03   -0.24403E-07   -0.22160E-07 10240   0.653E-03
   1 F= -.20697122E+03 E0= -.20697122E+03  d E =0.000000E+00
  in kB      -5.72640    -5.80346    -5.85123    -8.85680    -0.04245     0.28730
  largest force 10.1 meV/Å
point 8
DAV:  14    -0.206971291968E+03   -0.27847E-07   -0.18590E-07 10288   0.556E-03
   1 F= -.20697129E+03 E0= -.20697129E+03  d E =0.000000E+00
  in kB      -5.76583    -5.82917    -5.88865    -8.86998     0.02564     0.21073
  largest force 14.9 meV/Å
point 9
DAV:  14    -0.206971388087E+03   -0.26468E-07   -0.21132E-07 10328   0.619E-03
   1 F= -.20697139E+03 E0= -.20697139E+03  d E =0.000000E+00
  in kB      -5.75976    -5.81837    -5.90391    -8.89460    -0.04097     0.20270
  largest force 32.6 meV/Å
point 10
DAV:  14    -0.206971470529E+03   -0.12525E-07   -0.16226E-07 10272   0.513E-03
   1 F= -.20697147E+03 E0= -.20697147E+03  d E =0.000000E+00
  in kB      -5.69707    -5.76179    -5.75218    -8.80179    -0.14933     0.17060
  largest force 32.4 meV/Å
point 11
DAV:  14    -0.206971507543E+03   -0.34390E-07   -0.21492E-07 10384   0.565E-03
   1 F= -.20697151E+03 E0= -.20697151E+03  d E =0.000000E+00
  in kB      -5.70476    -5.83144    -5.96094    -8.79361     0.00394     0.31094
  largest force 66.9 meV/Å
point 12
DAV:  14    -0.206971567800E+03   -0.13728E-07   -0.16600E-07 10168   0.562E-03
   1 F= -.20697157E+03 E0= -.20697157E+03  d E =0.000000E+00
  in kB      -5.71758    -5.75029    -5.81612    -8.84836    -0.04599     0.25425
  largest force 45.7 meV/Å
point 13
DAV:  14    -0.206971530128E+03   -0.37765E-07   -0.30156E-07 10280   0.737E-03
   1 F= -.20697153E+03 E0= -.20697153E+03  d E =0.000000E+00
  in kB      -5.59826    -5.66765    -5.75529    -8.79946    -0.15934     0.08360
  largest force 70.2 meV/Å
point 14
DAV:  14    -0.206971726891E+03   -0.29095E-07   -0.19940E-07 10272   0.604E-03
   1 F= -.20697173E+03 E0= -.20697173E+03  d E =0.000000E+00
  in kB      -5.74021    -5.79122    -5.88326    -8.84437    -0.04371     0.26003
  largest force 30.3 meV/Å
point 15
DAV:  14    -0.206971727256E+03    0.75497E-06   -0.48649E-06 22488   0.143E-02
   1 F= -.20697173E+03 E0= -.20697173E+03  d E =0.000000E+00
  in kB      -5.71149    -5.76073    -5.85333    -8.84472    -0.04652     0.25999
  largest force 31.2 meV/Å
point 16
DAV:  14    -0.206971795836E+03   -0.87248E-08   -0.13552E-07 12144   0.432E-03
   1 F= -.20697180E+03 E0= -.20697180E+03  d E =0.000000E+00
  in kB      -5.67562    -5.75335    -5.81349    -8.80587    -0.04206     0.24296
  largest force 3.9 meV/Å
point 17
DAV:  14    -0.206971795881E+03   -0.64301E-09   -0.11515E-08 12072   0.105E-03
   1 F= -.20697180E+03 E0= -.20697180E+03  d E =0.000000E+00
  in kB      -5.67704    -5.75443    -5.81472    -8.80573    -0.04191     0.24316
  largest force 3.2 meV/Å
```

The last point's cell, positions and forces are:

```
  volume of cell :      444.97
      direct lattice vectors                 reciprocal lattice vectors
     3.162870300  0.047444000  0.003165200     0.316258132 -0.004977411 -0.014945336
     0.089245100  5.684960900 -0.004810800    -0.002620235  0.175927994 -0.018723803
     1.211439200  2.652358800 24.751911000    -0.000040951  0.000034830  0.040399193

 POSITION                                       TOTAL-FORCE (eV/Angst)
 -----------------------------------------------------------------------------------
      1.02616      7.00316     13.11409         0.002185     -0.001015     -0.000270
      2.54945      6.98571     15.62517        -0.000406      0.000747      0.000241
      1.36454      6.79453     18.31955         0.000203     -0.000204     -0.000793
      4.18301      4.40872     23.02850         0.000244      0.000199      0.000207
      1.22828      1.75251      1.05370        -0.001275     -0.000877      0.000963
      3.80101      3.90886     23.42510        -0.000447     -0.000578     -0.000357
      3.88402      3.58460     16.82336        -0.001076     -0.000805     -0.000745
      2.91424      3.92762     20.36453        -0.000384      0.001036      0.000299
      2.78294      2.22798     11.34851         0.000013      0.000010      0.000043
      1.48406      6.40318     13.16132        -0.002205      0.001492     -0.000613
      1.23038      2.68945      9.88069         0.000139      0.000012     -0.000271
      2.79991      5.94535      3.41613        -0.000597      0.000031     -0.000114
      1.20227      1.67101      4.43242         0.000183      0.000196     -0.000239
      1.09383      1.41001      1.70150         0.002087      0.001016     -0.001043
      2.79928      2.59463      5.07983         0.000218      0.000151     -0.000170
      2.15810      3.83435     14.39772        -0.000328      0.000102     -0.001028
      1.15589      4.09345     17.05357         0.000063      0.000769      0.000701
      2.45723      4.11906     19.81020        -0.000212     -0.000845     -0.000493
      1.54619      6.72279     21.29755         0.000878     -0.000484      0.000432
      2.41710      7.20959     24.66423         0.000246     -0.000367      0.000080
      1.18380      7.11030     21.81786        -0.000380      0.000420     -0.000303
      2.98914      6.45124     15.89729        -0.000050     -0.000796     -0.000054
      4.02411      6.47024     18.72388        -0.000801     -0.000045      0.001022
      2.82979      5.38422     11.48119         0.000292      0.000096     -0.000092
      2.33361      3.81496     13.67280        -0.000405     -0.000146      0.000911
      1.22843      4.54413     10.57509         0.000187      0.000415     -0.000218
      1.26427      5.23746      5.45025         0.000184      0.000112     -0.000094
      1.18360      1.76202      6.33538         0.000254      0.000162     -0.000034
      2.68943      6.87676     24.05714         0.000257     -0.000080     -0.000148
      2.80785      4.10926      1.98410         0.000493      0.000142      0.000140
      2.80723      4.40842      3.44082         0.000148      0.000153     -0.000075
      2.77400      4.10654      7.36503         0.000110     -0.000055     -0.000146
      2.86622      6.06844      8.58982        -0.000119      0.000507     -0.000887
      1.25399      6.48672     10.81808        -0.000037      0.000495     -0.000092
      2.75276      0.70891      5.53740         0.000127      0.000265      0.000093
      1.19885      2.27115      8.10123        -0.000130     -0.000346      0.001154
      2.81647      3.80123     10.04892         0.000127     -0.000830      0.003041
      1.21435      3.40010      5.34050         0.000215     -0.001053     -0.001050
 -----------------------------------------------------------------------------------
    total drift:                               -0.001424     -0.000229      0.002839
```

Strain 3 reversed is ε₆ = −3%.

```
point 1
DAV:  14    -0.206949589497E+03    0.23491E-06   -0.70778E-06 20168   0.150E-02
   1 F= -.20694959E+03 E0= -.20694959E+03  d E =0.000000E+00
  in kB      -5.18470    -5.41070    -5.76640    14.02424    -0.45763    -0.32425
  largest force 374.7 meV/Å
point 2
DAV:  10    -0.206970133177E+03   -0.38667E-06   -0.49546E-06 17976   0.231E-02
   1 F= -.20697013E+03 E0= -.20697013E+03  d E =0.000000E+00
  in kB      -5.57520    -5.97927    -5.82291     8.49489    -0.01895     0.37787
  largest force 37.1 meV/Å
point 3
DAV:  10    -0.206970305779E+03   -0.18660E-06   -0.43609E-06 17016   0.188E-02
   1 F= -.20697031E+03 E0= -.20697031E+03  d E =0.000000E+00
  in kB      -5.55459    -5.65537    -5.64943     8.83985    -0.03003    -0.17077
  largest force 27.0 meV/Å
point 4
DAV:   8    -0.206970367944E+03   -0.45653E-06   -0.16770E-05 24944   0.347E-02
   1 F= -.20697037E+03 E0= -.20697037E+03  d E =0.000000E+00
  in kB      -5.91803    -5.97183    -5.84926     9.05623     0.01303     0.02920
  largest force 29.8 meV/Å
point 5
DAV:  14    -0.206970889689E+03   -0.33991E-07   -0.38292E-07 10432   0.753E-03
   1 F= -.20697089E+03 E0= -.20697089E+03  d E =0.000000E+00
  in kB      -5.65244    -5.94548    -5.87873     8.92318     0.03357     0.32036
  largest force 14.1 meV/Å
point 6
DAV:  14    -0.206971019876E+03   -0.61475E-07   -0.38766E-07 10192   0.903E-03
   1 F= -.20697102E+03 E0= -.20697102E+03  d E =0.000000E+00
  in kB      -5.66677    -5.83382    -5.78689     8.87955    -0.02000     0.09277
  largest force 8.4 meV/Å
point 7
DAV:  14    -0.206971033310E+03   -0.65846E-07   -0.25384E-07 10256   0.815E-03
   1 F= -.20697103E+03 E0= -.20697103E+03  d E =0.000000E+00
  in kB      -5.70851    -5.91055    -5.83608     8.89599     0.04133     0.20596
  largest force 7.6 meV/Å
point 8
DAV:  14    -0.206971063451E+03   -0.60190E-08   -0.20231E-07  9984   0.664E-03
   1 F= -.20697106E+03 E0= -.20697106E+03  d E =0.000000E+00
  in kB      -5.67760    -5.87827    -5.81123     8.90222     0.01087     0.17484
  largest force 6.4 meV/Å
point 9
DAV:  14    -0.206971086117E+03   -0.28954E-07   -0.23798E-07 10160   0.518E-03
   1 F= -.20697109E+03 E0= -.20697109E+03  d E =0.000000E+00
  in kB      -5.68992    -5.86977    -5.79773     8.89439     0.04223     0.17965
  largest force 6.9 meV/Å
point 10
DAV:  14    -0.206971063843E+03    0.84342E-06   -0.46052E-06 22680   0.142E-02
   1 F= -.20697106E+03 E0= -.20697106E+03  d E =0.000000E+00
  in kB      -5.66102    -5.85810    -5.79081     8.90027     0.00878     0.17222
  largest force 6.7 meV/Å
point 11
DAV:  14    -0.206971077135E+03   -0.11558E-07   -0.12951E-07 12144   0.466E-03
   1 F= -.20697108E+03 E0= -.20697108E+03  d E =0.000000E+00
  in kB      -5.65750    -5.84608    -5.77209     8.89022     0.00820     0.15705
  largest force 4.9 meV/Å
point 12
DAV:  14    -0.206971077189E+03   -0.13151E-08   -0.10024E-08 12048   0.113E-03
   1 F= -.20697108E+03 E0= -.20697108E+03  d E =0.000000E+00
  in kB      -5.65227    -5.84135    -5.76730     8.89031     0.00808     0.15693
  largest force 3.5 meV/Å
```

The last point's cell, positions and forces are:

```
  volume of cell :      444.97
      direct lattice vectors                 reciprocal lattice vectors
     3.162870300 -0.047442200  0.003165200     0.316251122  0.004510226 -0.014945335
    -0.081301900  5.684841700 -0.004810800     0.002657618  0.175928556 -0.018723803
     1.132395800  2.617201200 24.751911000    -0.000039925  0.000033617  0.040399193

 POSITION                                       TOTAL-FORCE (eV/Angst)
 -----------------------------------------------------------------------------------
      0.85895      6.96310     13.12838         0.000909     -0.000400     -0.000422
      2.37209      6.91170     15.63148        -0.000345      0.000340     -0.000680
      1.24080      6.81065     18.36460         0.000691      0.000364     -0.000660
      4.05613      4.30018     23.03970         0.000253      0.000312      0.000305
      1.27366      1.70310      1.06360        -0.000275     -0.000920      0.000455
      3.65804      3.79210     23.40904        -0.000203     -0.000776     -0.000177
      3.80491      3.47434     16.86563        -0.000638     -0.001132     -0.000011
      2.77780      3.85892     20.33016        -0.000277      0.001075      0.000742
      2.70637      2.13317     11.34600        -0.000007     -0.000510     -0.000458
      1.24512      6.31510     13.17138        -0.000914      0.000262     -0.000526
      1.08134      2.64421      9.87889         0.000040      0.000231     -0.000646
      2.68902      5.85419      3.41364         0.000500     -0.000163      0.000148
      1.11814      1.62696      4.43055         0.000027     -0.000111     -0.000456
      1.02777      1.36997      1.68298         0.000417      0.000811     -0.000519
      2.68425      2.50351      5.07644         0.000090     -0.000007      0.000899
      2.12696      3.76471     14.41530         0.000392      0.000060     -0.000836
      1.07351      4.10635     17.02063         0.000301      0.001461      0.000061
      2.32102      4.05567     19.77747        -0.000205     -0.000176     -0.000007
      1.25307      6.74135     21.29927         0.000272     -0.000562     -0.000106
      2.19831      7.12281     24.65393         0.000107     -0.000272      0.000033
      4.07821      7.08702     21.83490        -0.000457      0.000006      0.000134
      2.81823      6.39880     15.93300         0.000429     -0.000243      0.000560
      3.89404      6.33373     18.69681        -0.000519      0.000053      0.000582
      2.62970      5.28916     11.47502         0.000053      0.000084      0.000015
      2.28604      3.75381     13.68643        -0.000219      0.000068      0.000855
      1.07956      4.50159     10.56628        -0.000052      0.000174     -0.000169
      1.05932      5.19362      5.45103         0.000012     -0.000741     -0.002555
      1.13191      1.71841      6.33320         0.000153     -0.000236     -0.000149
      2.49160      6.79222     24.05539        -0.000186      0.000001     -0.000122
      2.68660      4.01709      1.98254        -0.000012      0.000373     -0.000295
      2.68228      4.31734      3.43912        -0.000046     -0.000391     -0.000594
      2.70410      4.01441      7.36310         0.000111     -0.000273      0.000097
      2.61575      5.97705      8.58686        -0.000038     -0.000201      0.001477
      1.05858      6.44178     10.81514        -0.000386      0.000403      0.000060
      2.72625      0.61799      5.53560        -0.000068      0.000036     -0.000868
      1.11412      2.22691      8.09908        -0.000259      0.001033      0.000036
      2.65687      3.70908     10.04657         0.000077      0.000011      0.003471
      1.10608      3.35630      5.33847         0.000273     -0.000045      0.000328
 -----------------------------------------------------------------------------------
    total drift:                               -0.000609      0.003931      0.003115
```

Strain 4 is ε₁ = 2%.

```
point 1
DAV:  19    -0.206965421127E+03   -0.55022E-06   -0.38274E-06 19576   0.241E-02
   1 F= -.20696542E+03 E0= -.20696542E+03  d E =0.000000E+00
  in kB     -20.96522   -14.00690   -10.38635    -0.03696     1.01318     0.28840
  largest force 245.6 meV/Å
point 2
DAV:  11    -0.206977307875E+03    0.44513E-06   -0.13781E-06 16920   0.144E-02
   1 F= -.20697731E+03 E0= -.20697731E+03  d E =0.000000E+00
  in kB     -15.76665   -11.43157    -5.69595     0.01260     0.02074     0.17341
  largest force 71.0 meV/Å
point 3
DAV:  10    -0.206973661546E+03   -0.46077E-06   -0.10557E-05 22112   0.282E-02
   1 F= -.20697366E+03 E0= -.20697366E+03  d E =0.000000E+00
  in kB     -14.80742   -11.09502    -4.91457     0.03351    -0.57221     0.22568
  largest force 98.1 meV/Å
point 4
DAV:  10    -0.206979809874E+03   -0.11929E-05   -0.12427E-05 24896   0.284E-02
   1 F= -.20697981E+03 E0= -.20697981E+03  d E =0.000000E+00
  in kB     -15.96296   -11.61684    -5.72432     0.01789     0.06593     0.16842
  largest force 21.4 meV/Å
point 5
DAV:  14    -0.206980058393E+03    0.12894E-07   -0.31279E-07 10424   0.659E-03
   1 F= -.20698006E+03 E0= -.20698006E+03  d E =0.000000E+00
  in kB     -15.92444   -11.51998    -5.99145     0.00030    -0.26839     0.21123
  largest force 16.0 meV/Å
point 6
DAV:  14    -0.206980271462E+03   -0.55414E-07   -0.44201E-07 10288   0.102E-02
   1 F= -.20698027E+03 E0= -.20698027E+03  d E =0.000000E+00
  in kB     -15.94221   -11.54645    -5.87393     0.00548    -0.05959     0.18228
  largest force 12.8 meV/Å
point 7
DAV:  14    -0.206980315393E+03   -0.14333E-07   -0.18992E-07 10240   0.557E-03
   1 F= -.20698032E+03 E0= -.20698032E+03  d E =0.000000E+00
  in kB     -15.93163   -11.54919    -5.85351     0.00751    -0.09386     0.19262
  largest force 13.8 meV/Å
point 8
DAV:  14    -0.206980409515E+03    0.30235E-07   -0.26190E-07 10928   0.679E-03
   1 F= -.20698041E+03 E0= -.20698041E+03  d E =0.000000E+00
  in kB     -15.96719   -11.61117    -5.91312    -0.00812     0.02545     0.20026
  largest force 46.2 meV/Å
point 9
DAV:  14    -0.206980486625E+03   -0.14288E-07   -0.20708E-07 10256   0.575E-03
   1 F= -.20698049E+03 E0= -.20698049E+03  d E =0.000000E+00
  in kB     -15.92053   -11.55195    -5.76584     0.02212    -0.02204     0.17420
  largest force 12.4 meV/Å
point 10
DAV:  14    -0.206980575927E+03   -0.11056E-07   -0.19066E-07 10584   0.572E-03
   1 F= -.20698058E+03 E0= -.20698058E+03  d E =0.000000E+00
  in kB     -15.87185   -11.50057    -5.76323     0.02490    -0.00274     0.20231
  largest force 22.3 meV/Å
point 11
DAV:  14    -0.206980629764E+03    0.25880E-07   -0.19888E-07 11000   0.556E-03
   1 F= -.20698063E+03 E0= -.20698063E+03  d E =0.000000E+00
  in kB     -15.96353   -11.55413    -5.86894    -0.02684     0.05858     0.23317
  largest force 53.4 meV/Å
point 12
DAV:  14    -0.206980715915E+03   -0.21544E-07   -0.27071E-07 10280   0.740E-03
   1 F= -.20698072E+03 E0= -.20698072E+03  d E =0.000000E+00
  in kB     -15.88696   -11.50689    -5.71917     0.03462    -0.02431     0.18443
  largest force 15.2 meV/Å
point 13
DAV:  14    -0.206980807001E+03   -0.22269E-07   -0.20755E-07 10456   0.579E-03
   1 F= -.20698081E+03 E0= -.20698081E+03  d E =0.000000E+00
  in kB     -15.88151   -11.53012    -5.76909     0.05284     0.00735     0.21705
  largest force 19.3 meV/Å
point 14
DAV:  14    -0.206980833652E+03   -0.24314E-07   -0.24436E-07 10952   0.577E-03
   1 F= -.20698083E+03 E0= -.20698083E+03  d E =0.000000E+00
  in kB     -15.97504   -11.52295    -5.80787    -0.00614     0.05982     0.25650
  largest force 75.3 meV/Å
point 15
DAV:  14    -0.206980878268E+03   -0.96679E-08   -0.16022E-07 10304   0.482E-03
   1 F= -.20698088E+03 E0= -.20698088E+03  d E =0.000000E+00
  in kB     -15.93825   -11.56634    -5.94276    -0.01456     0.03206     0.16957
  largest force 56.5 meV/Å
point 16
DAV:  25    -0.206980806819E+03   -0.71920E-06   -0.49933E-06 21324   0.127E-02
   1 F= -.20698081E+03 E0= -.20698081E+03  d E =0.000000E+00
  in kB     -15.87632   -11.52946    -5.76408     0.05310    -0.00024     0.21670
  largest force 19.4 meV/Å
point 17
DAV:  14    -0.206980866091E+03   -0.12675E-07   -0.13119E-07 12144   0.452E-03
   1 F= -.20698087E+03 E0= -.20698087E+03  d E =0.000000E+00
  in kB     -15.87679   -11.50138    -5.72155     0.03028     0.00947     0.19746
  largest force 3.8 meV/Å
point 18
DAV:  14    -0.206980866131E+03   -0.11078E-08   -0.11592E-08 12144   0.107E-03
   1 F= -.20698087E+03 E0= -.20698087E+03  d E =0.000000E+00
  in kB     -15.87179   -11.49623    -5.71661     0.03027     0.00934     0.19756
  largest force 3.9 meV/Å
```

The last point's cell, positions and forces are:

```
  volume of cell :      453.97
      direct lattice vectors                 reciprocal lattice vectors
     3.226127700  0.000000900  0.003165200     0.309983794 -0.000233539 -0.014945335
     0.004051000  5.684901300 -0.004810800     0.000018321  0.175888691 -0.018723803
     1.195355800  2.634780000 24.751911000    -0.000039636  0.000034216  0.040399193

 POSITION                                       TOTAL-FORCE (eV/Angst)
 -----------------------------------------------------------------------------------
      0.95423      6.95817     13.08834         0.000198      0.000083      0.000016
      2.51971      6.96206     15.59378        -0.000038     -0.000248      0.000386
      1.33466      6.80981     18.30897         0.000159     -0.000470     -0.000666
      4.19805      4.34273     23.10298        -0.000229     -0.000423      0.000084
      1.25647      1.68973      1.07527        -0.002248     -0.002356      0.002081
      3.82843      3.80995     23.46711         0.000250      0.000284     -0.000925
      3.92271      3.54542     16.79509        -0.000013     -0.000070      0.000259
      2.89641      3.94239     20.37308        -0.000054      0.000994      0.000816
      2.79888      2.17043     11.32305         0.000002     -0.000243      0.000148
      1.38964      6.34130     13.12730        -0.000149      0.000006     -0.000238
      1.17744      2.69145      9.87660         0.000088     -0.000550     -0.000134
      2.79749      5.89137      3.43274         0.000076      0.000103     -0.000171
      1.18125      1.65455      4.43917         0.000090      0.000024     -0.000158
      1.12070      1.41917      1.75608         0.002152      0.001778     -0.002152
      2.79431      2.55950      5.10766         0.000069     -0.000012     -0.000528
      2.20756      3.80646     14.38653        -0.000300      0.000049     -0.000177
      1.11575      4.11814     17.01380        -0.000100      0.000112      0.000713
      2.44450      4.08890     19.80118         0.000047     -0.000630     -0.000066
      1.42190      6.69460     21.31873         0.000184     -0.000653      0.000516
      2.36584      7.14488     24.70376         0.000402     -0.000327     -0.000135
      1.06096      7.09738     21.82836        -0.000388      0.000016     -0.000555
      2.95327      6.43100     15.88205        -0.000252      0.000214      0.000024
      4.05037      6.43263     18.69897        -0.000088      0.000458      0.001026
      2.78223      5.33557     11.42852         0.000083      0.000149      0.000252
      2.36902      3.77438     13.65880        -0.000202      0.000033      0.000409
      1.17518      4.53843     10.50969         0.000114      0.000091      0.000190
      1.18287      5.22234      5.48241         0.000115      0.000032     -0.000120
      1.17892      1.72864      6.33504         0.000035      0.000125     -0.000476
      2.61320      6.83567     24.07392        -0.000184      0.000157     -0.000032
      2.79990      4.04688      2.01610         0.000222     -0.000283      0.000150
      2.79745      4.35272      3.47144        -0.000172      0.000104      0.000418
      2.79171      4.04962      7.37149         0.000159     -0.000101     -0.000485
      2.79496      6.04483      8.56505         0.000049      0.000623     -0.000270
      1.17810      6.47385     10.78239        -0.000175     -0.000386     -0.000077
      2.79223      0.66203      5.54126        -0.000027      0.000081      0.001319
      1.17804      2.26082      8.09368         0.000211     -0.000798     -0.000680
      2.78951      3.77066     10.04311        -0.000065      0.001732     -0.000278
      1.18105      3.37377      5.36093        -0.000023      0.000301     -0.000483
 -----------------------------------------------------------------------------------
    total drift:                               -0.001608      0.002994      0.000968
```

Strain 4 reversed is ε₁ = −2%.

```
point 1
DAV:  19    -0.206961739948E+03    0.18707E-06   -0.46561E-06 20120   0.141E-02
   1 F= -.20696174E+03 E0= -.20696174E+03  d E =0.000000E+00
  in kB      11.01530     3.48701    -0.63629     0.06690    -1.15463     0.09595
  largest force 257.9 meV/Å
point 2
DAV:  12    -0.206970385304E+03    0.12882E-05   -0.26548E-06 19048   0.187E-02
   1 F= -.20697039E+03 E0= -.20697039E+03  d E =0.000000E+00
  in kB       4.14600    -1.16708    -5.56777     0.06713     0.59678     0.21287
  largest force 205.5 meV/Å
point 3
DAV:  11    -0.206968337772E+03    0.17677E-06   -0.32941E-06 17280   0.240E-02
   1 F= -.20696834E+03 E0= -.20696834E+03  d E =0.000000E+00
  in kB       2.62900     0.42146    -8.49872     0.02487     0.19424     0.30495
  largest force 231.7 meV/Å
point 4
DAV:  10    -0.206976862978E+03   -0.26181E-06   -0.39142E-06 17384   0.230E-02
   1 F= -.20697686E+03 E0= -.20697686E+03  d E =0.000000E+00
  in kB       4.63348     0.21812    -6.13064     0.03193     0.47579     0.21847
  largest force 38.7 meV/Å
point 5
DAV:  14    -0.206977545866E+03    0.78471E-08   -0.28069E-07 10480   0.710E-03
   1 F= -.20697755E+03 E0= -.20697755E+03  d E =0.000000E+00
  in kB       4.91522     0.39330    -6.03319     0.04193    -0.03453     0.21696
  largest force 21.8 meV/Å
point 6
DAV:  14    -0.206977882553E+03   -0.34537E-07   -0.42783E-07 10400   0.713E-03
   1 F= -.20697788E+03 E0= -.20697788E+03  d E =0.000000E+00
  in kB       5.02446     0.91484    -5.51992     0.04409    -0.21442     0.24422
  largest force 18.4 meV/Å
point 7
DAV:  14    -0.206978032073E+03   -0.76664E-07   -0.41135E-07 10304   0.111E-02
   1 F= -.20697803E+03 E0= -.20697803E+03  d E =0.000000E+00
  in kB       5.01020     0.70074    -5.70489     0.03775    -0.01429     0.21480
  largest force 8.8 meV/Å
point 8
DAV:  14    -0.206978074544E+03   -0.10096E-07   -0.12806E-07 10096   0.566E-03
   1 F= -.20697807E+03 E0= -.20697807E+03  d E =0.000000E+00
  in kB       4.99916     0.68284    -5.69249     0.03866    -0.09621     0.23596
  largest force 6.8 meV/Å
point 9
DAV:  14    -0.206978092784E+03   -0.31300E-07   -0.22653E-07  9760   0.547E-03
   1 F= -.20697809E+03 E0= -.20697809E+03  d E =0.000000E+00
  in kB       4.97297     0.68358    -5.71700     0.04086    -0.04607     0.21718
  largest force 4.0 meV/Å
point 10
DAV:  14    -0.206978092885E+03   -0.29886E-08   -0.22844E-08  9080   0.163E-03
   1 F= -.20697809E+03 E0= -.20697809E+03  d E =0.000000E+00
  in kB       4.97476     0.68498    -5.71625     0.04088    -0.04610     0.21692
  largest force 3.5 meV/Å
```

The last point's cell, positions and forces are:

```
  volume of cell :      436.17
      direct lattice vectors                 reciprocal lattice vectors
     3.099612900  0.000000900  0.003165200     0.322636193 -0.000233542 -0.014945336
     0.003892200  5.684901300 -0.004810800     0.000019069  0.175888691 -0.018723803
     1.148479200  2.634780000 24.751911000    -0.000041254  0.000034216  0.040399193

 POSITION                                       TOTAL-FORCE (eV/Angst)
 -----------------------------------------------------------------------------------
      0.92533      7.00078     13.14276         0.000578     -0.000233      0.000175
      2.41086      6.95657     15.65280        -0.000176     -0.000501      0.000001
      1.30212      6.82474     18.37614        -0.000600     -0.000629     -0.000174
      4.03815      4.36767     23.03498         0.000188     -0.000399      0.000051
      1.26513      1.75023      1.06027        -0.000064     -0.000207      0.001055
      3.63948      3.85972     23.40391        -0.000225      0.000124     -0.000464
      3.77728      3.53254     16.87580        -0.000293      0.000152      0.000402
      2.79222      3.87642     20.32936        -0.000248      0.001021      0.000556
      2.68528      2.17142     11.36296         0.000014     -0.000293     -0.000488
      1.33093      6.36528     13.19559        -0.000637      0.000075      0.000086
      1.12907      2.63407      9.88199        -0.000012      0.000173     -0.000113
      2.68697      5.90535      3.39606         0.000113     -0.000140      0.000173
      1.13411      1.63170      4.42323         0.000008     -0.000175      0.000061
      1.01268      1.39632      1.66534         0.000113      0.000118     -0.001198
      2.68411      2.53107      5.04028         0.000008     -0.000740      0.001949
      2.13171      3.79025     14.41810        -0.000135     -0.000040     -0.000338
      1.11354      4.11403     17.03035        -0.000058     -0.000202      0.000053
      2.33626      4.09662     19.78490        -0.000204     -0.000652      0.000350
      1.33821      6.76243     21.29249         0.000118      0.000135      0.001343
      2.24656      7.16899     24.63216         0.000148     -0.000660     -0.000521
      4.09795      7.14606     21.83371        -0.000176     -0.000765     -0.001584
      2.85732      6.43524     15.93898        -0.000080      0.000289      0.000252
      3.89558      6.39212     18.70967         0.000155      0.000618      0.000277
      2.67195      5.32798     11.51694         0.000044      0.000008      0.000156
      2.28974      3.79106     13.68893        -0.000221      0.000128      0.001212
      1.12736      4.49856     10.62982         0.000065      0.000069     -0.000188
      1.13573      5.20378      5.40942        -0.000008     -0.000358     -0.000262
      1.13174      1.74776      6.33070         0.000113     -0.000747      0.000921
      2.54175      6.83825     24.03462        -0.000166      0.000522      0.000316
      2.69000      4.07950      1.94554         0.000108      0.000295     -0.000365
      2.68753      4.37037      3.40411        -0.000020     -0.000281     -0.000240
      2.68123      4.06166      7.34995         0.000097      0.000178      0.000294
      2.68238      5.99431      8.60376         0.000026     -0.000028      0.001377
      1.12948      6.44837     10.84430        -0.000219      0.001120      0.000090
      2.68178      0.66099      5.53114         0.000429     -0.000038     -0.002968
      1.12992      2.23147      8.10353         0.000472      0.001174     -0.003273
      2.67843      3.73043     10.05197        -0.000106      0.001333      0.000263
      1.13426      3.37816      5.31102         0.000853     -0.000444      0.000764
 -----------------------------------------------------------------------------------
    total drift:                               -0.000521      0.002599     -0.001373
```

Strain 5 is ε₂ = 2%.

```
point 1
DAV:  14    -0.206947257083E+03    0.14055E-05   -0.73473E-06 20600   0.183E-02
   1 F= -.20694726E+03 E0= -.20694726E+03  d E =0.000000E+00
  in kB     -14.25610   -27.15944    -9.64789     0.04461     0.70414     0.43439
  largest force 374.5 meV/Å
point 2
DAV:  10    -0.206967809644E+03    0.18398E-06   -0.16951E-05 25944   0.345E-02
   1 F= -.20696781E+03 E0= -.20696781E+03  d E =0.000000E+00
  in kB     -11.64499   -18.81782    -5.54259     0.02223     0.03824     0.16462
  largest force 49.2 meV/Å
point 3
DAV:  10    -0.206966140196E+03   -0.34489E-06   -0.22048E-06 16440   0.215E-02
   1 F= -.20696614E+03 E0= -.20696614E+03  d E =0.000000E+00
  in kB     -12.29591   -19.19249    -5.91183     0.02991    -0.22514     0.17389
  largest force 81.5 meV/Å
point 4
DAV:  10    -0.206969183365E+03   -0.46994E-06   -0.55900E-06 18088   0.190E-02
   1 F= -.20696918E+03 E0= -.20696918E+03  d E =0.000000E+00
  in kB     -12.09216   -19.76063    -5.84921     0.03676     0.12571     0.15728
  largest force 25.0 meV/Å
point 5
DAV:  14    -0.206969218508E+03   -0.17320E-07   -0.38186E-07 10280   0.686E-03
   1 F= -.20696922E+03 E0= -.20696922E+03  d E =0.000000E+00
  in kB     -12.04120   -19.70990    -5.98201     0.03114    -0.27044     0.18145
  largest force 15.2 meV/Å
point 6
DAV:  14    -0.206969418349E+03   -0.42583E-08   -0.35879E-07 10288   0.839E-03
   1 F= -.20696942E+03 E0= -.20696942E+03  d E =0.000000E+00
  in kB     -12.02741   -19.52750    -5.84565     0.03176    -0.11090     0.16387
  largest force 11.2 meV/Å
point 7
DAV:  14    -0.206969461497E+03   -0.21883E-07   -0.22409E-07 10176   0.525E-03
   1 F= -.20696946E+03 E0= -.20696946E+03  d E =0.000000E+00
  in kB     -12.00190   -19.52346    -5.82848     0.03387    -0.14171     0.16641
  largest force 12.5 meV/Å
point 8
DAV:  14    -0.206969549361E+03   -0.98189E-08   -0.23064E-07 10304   0.569E-03
   1 F= -.20696955E+03 E0= -.20696955E+03  d E =0.000000E+00
  in kB     -11.98345   -19.53321    -5.80277     0.03207    -0.06598     0.18468
  largest force 27.5 meV/Å
point 9
DAV:  14    -0.206969649908E+03   -0.47758E-08   -0.15342E-07 10592   0.505E-03
   1 F= -.20696965E+03 E0= -.20696965E+03  d E =0.000000E+00
  in kB     -11.99967   -19.53063    -5.69312     0.05076    -0.06594     0.15652
  largest force 12.2 meV/Å
point 10
DAV:  14    -0.206969680234E+03   -0.27021E-08   -0.19744E-07 10384   0.596E-03
   1 F= -.20696968E+03 E0= -.20696968E+03  d E =0.000000E+00
  in kB     -12.04340   -19.54131    -5.88195     0.03522     0.06578     0.20007
  largest force 84.2 meV/Å
point 11
DAV:  14    -0.206969777993E+03   -0.14254E-07   -0.17592E-07 10120   0.520E-03
   1 F= -.20696978E+03 E0= -.20696978E+03  d E =0.000000E+00
  in kB     -12.00436   -19.48937    -5.71828     0.04803    -0.00841     0.14661
  largest force 6.5 meV/Å
point 12
DAV:  14    -0.206969887132E+03   -0.17590E-07   -0.24048E-07 10256   0.648E-03
   1 F= -.20696989E+03 E0= -.20696989E+03  d E =0.000000E+00
  in kB     -12.04141   -19.50212    -5.71580     0.04286     0.04379     0.15547
  largest force 25.2 meV/Å
point 13
DAV:  14    -0.206970014579E+03   -0.20462E-07   -0.22587E-07 10304   0.659E-03
   1 F= -.20697001E+03 E0= -.20697001E+03  d E =0.000000E+00
  in kB     -12.03624   -19.52958    -5.81886     0.04677     0.06774     0.17624
  largest force 21.3 meV/Å
point 14
DAV:  14    -0.206970098501E+03   -0.25859E-07   -0.22587E-07 10288   0.604E-03
   1 F= -.20697010E+03 E0= -.20697010E+03  d E =0.000000E+00
  in kB     -12.03605   -19.53020    -5.85921    -0.00279     0.09617     0.22132
  largest force 49.6 meV/Å
point 15
DAV:  14    -0.206970264412E+03   -0.27567E-07   -0.29109E-07 10312   0.609E-03
   1 F= -.20697026E+03 E0= -.20697026E+03  d E =0.000000E+00
  in kB     -11.96418   -19.47629    -5.81379     0.07019    -0.02754     0.18218
  largest force 30.8 meV/Å
point 16
DAV:  14    -0.206970356214E+03    0.23133E-07   -0.38453E-07 10608   0.760E-03
   1 F= -.20697036E+03 E0= -.20697036E+03  d E =0.000000E+00
  in kB     -12.07321   -19.51710    -5.87594     0.07727    -0.09241     0.19885
  largest force 53.6 meV/Å
point 17
DAV:  14    -0.206970264372E+03    0.84972E-06   -0.93698E-06 24300   0.164E-02
   1 F= -.20697026E+03 E0= -.20697026E+03  d E =0.000000E+00
  in kB     -11.95156   -19.46470    -5.79876     0.06799    -0.02984     0.18108
  largest force 29.7 meV/Å
point 18
DAV:  14    -0.206970331295E+03   -0.14928E-07   -0.17513E-07 12144   0.472E-03
   1 F= -.20697033E+03 E0= -.20697033E+03  d E =0.000000E+00
  in kB     -11.96618   -19.47252    -5.75191     0.06273    -0.01891     0.18625
  largest force 5.0 meV/Å
point 19
DAV:  14    -0.206970331359E+03   -0.12842E-08   -0.12356E-08 12108   0.126E-03
   1 F= -.20697033E+03 E0= -.20697033E+03  d E =0.000000E+00
  in kB     -11.96299   -19.46971    -5.74844     0.06291    -0.01903     0.18637
  largest force 3.2 meV/Å
```

The last point's cell, positions and forces are:

```
  volume of cell :      453.97
      direct lattice vectors                 reciprocal lattice vectors
     3.162870300  0.000000900  0.003165200     0.316183470 -0.000228961 -0.014945335
     0.003971600  5.798599300 -0.004810800     0.000018689  0.172439894 -0.018723803
     1.171917500  2.687475600 24.751911000    -0.000040429  0.000033545  0.040399193

 POSITION                                       TOTAL-FORCE (eV/Angst)
 -----------------------------------------------------------------------------------
      0.94809      7.11399     13.08378         0.000536     -0.000342     -0.000443
      2.46781      7.10862     15.59582        -0.000516      0.000590     -0.000540
      1.31179      6.90222     18.29671         0.000484     -0.000382     -0.001183
      4.14918      4.44638     23.10986         0.000192      0.000675     -0.000655
      1.25039      1.74509      1.09314        -0.001316     -0.001017      0.000999
      3.77525      3.90164     23.45102        -0.000566     -0.000706     -0.000320
      3.80282      3.59880     16.83984        -0.001306     -0.000908     -0.000391
      2.83161      4.05741     20.39874        -0.000181      0.001428      0.000661
      2.75481      2.21383     11.32025         0.000250     -0.000114     -0.000130
      1.37693      6.49297     13.12993        -0.000194      0.000490     -0.000722
      1.16532      2.72551      9.88018         0.000214      0.000227     -0.000573
      2.75468      5.97633      3.44503         0.000082     -0.000656     -0.000314
      1.16965      1.66143      4.44583         0.000219      0.000068     -0.000245
      1.12000      1.47882      1.77663         0.000939      0.000980     -0.000377
      2.75126      2.57788      5.09963         0.000245     -0.000023     -0.000184
      2.04021      3.87999     14.37344        -0.000520      0.000100     -0.001313
      1.06506      4.17413     17.03934         0.000423      0.001297      0.000808
      2.37984      4.20017     19.82582         0.000287     -0.001041     -0.000019
      1.39484      6.82830     21.31444         0.000336     -0.000719      0.000367
      2.31211      7.29244     24.68388         0.000287     -0.000182      0.000207
      4.17601      7.24317     21.80169        -0.000579      0.000380      0.000013
      2.89725      6.56693     15.86991         0.000498     -0.000763      0.000374
      3.96897      6.52784     18.69544        -0.000306      0.000699      0.001357
      2.73839      5.47292     11.45236         0.000172      0.000425     -0.000507
      2.23256      3.85860     13.65297        -0.001059      0.000086      0.000904
      1.16337      4.63711     10.52356         0.000310      0.000650     -0.000423
      1.17115      5.29620      5.47070         0.000311     -0.000263     -0.000349
      1.16730      1.77972      6.33501         0.000316      0.000547     -0.000311
      2.57987      7.00433     24.05241         0.000107     -0.000147     -0.000199
      2.75644      4.16076      1.99652         0.000536     -0.000045      0.000109
      2.75473      4.43870      3.45810        -0.000096      0.000542      0.000253
      2.74865      4.13339      7.36952         0.000219     -0.000811     -0.000577
      2.75014      6.13783      8.54826         0.000139      0.000623     -0.000052
      1.16515      6.59591     10.78760         0.000119      0.001086      0.000159
      2.74890      0.67133      5.54708        -0.000090      0.000180      0.000323
      1.16599      2.29307      8.10054        -0.000873     -0.001347      0.002794
      2.74624      3.83289     10.03039         0.000577     -0.002096      0.002073
      1.16981      3.42702      5.34220        -0.000196      0.000490     -0.001574
 -----------------------------------------------------------------------------------
    total drift:                               -0.002272      0.001036      0.002507
```

Strain 5 reversed is ε₂ = −2%.

```
point 1
DAV:  20    -0.206941833477E+03    0.49527E-06   -0.17829E-06 15688   0.123E-02
   1 F= -.20694183E+03 E0= -.20694183E+03  d E =0.000000E+00
  in kB       3.19101    18.25886    -1.14816    -0.04693    -1.04565    -0.06774
  largest force 433.4 meV/Å
point 2
DAV:  14    -0.206952005309E+03    0.11357E-05   -0.22701E-06 15880   0.182E-02
   1 F= -.20695201E+03 E0= -.20695201E+03  d E =0.000000E+00
  in kB      -0.69712     4.76286    -6.62619     0.00790     0.66657     0.27340
  largest force 304.4 meV/Å
point 3
DAV:  11    -0.206962876216E+03   -0.29933E-06   -0.75008E-06 22360   0.281E-02
   1 F= -.20696288E+03 E0= -.20696288E+03  d E =0.000000E+00
  in kB       0.08397     6.64437    -6.85864    -0.01053    -0.24306     0.36712
  largest force 112.3 meV/Å
point 4
DAV:  10    -0.206961816364E+03   -0.33500E-07   -0.34366E-06 17240   0.229E-02
   1 F= -.20696182E+03 E0= -.20696182E+03  d E =0.000000E+00
  in kB       0.56721     9.32345    -5.11934     0.07547     0.18908     0.06472
  largest force 75.9 meV/Å
point 5
DAV:  14    -0.206967231738E+03    0.49531E-08   -0.43987E-07 12072   0.900E-03
   1 F= -.20696723E+03 E0= -.20696723E+03  d E =0.000000E+00
  in kB       0.67043     8.61240    -5.46624    -0.06018    -0.00787     0.20993
  largest force 57.0 meV/Å
point 6
DAV:  14    -0.206967726299E+03   -0.62520E-07   -0.47792E-07 10688   0.829E-03
   1 F= -.20696773E+03 E0= -.20696773E+03  d E =0.000000E+00
  in kB       0.43851     8.30720    -5.57812    -0.02582    -0.10916     0.32748
  largest force 22.2 meV/Å
point 7
DAV:  14    -0.206967617744E+03   -0.29766E-07   -0.28140E-07 10344   0.709E-03
   1 F= -.20696762E+03 E0= -.20696762E+03  d E =0.000000E+00
  in kB       0.46378     8.01440    -5.85368     0.02395     0.12477     0.11640
  largest force 51.6 meV/Å
point 8
DAV:  14    -0.206968170325E+03   -0.67598E-07   -0.26481E-07 10304   0.797E-03
   1 F= -.20696817E+03 E0= -.20696817E+03  d E =0.000000E+00
  in kB       0.60167     8.32278    -5.71608    -0.03239    -0.09293     0.24774
  largest force 13.4 meV/Å
point 9
DAV:  14    -0.206968212305E+03   -0.49598E-07   -0.30724E-07 10288   0.790E-03
   1 F= -.20696821E+03 E0= -.20696821E+03  d E =0.000000E+00
  in kB       0.50668     8.32818    -5.60243    -0.02713    -0.02745     0.20039
  largest force 12.7 meV/Å
point 10
DAV:  14    -0.206968259201E+03   -0.35441E-07   -0.26981E-07  9944   0.769E-03
   1 F= -.20696826E+03 E0= -.20696826E+03  d E =0.000000E+00
  in kB       0.53347     8.27622    -5.69881    -0.01721    -0.10011     0.23368
  largest force 4.3 meV/Å
point 11
DAV:  14    -0.206968259283E+03   -0.16644E-08   -0.19625E-08  8888   0.152E-03
   1 F= -.20696826E+03 E0= -.20696826E+03  d E =0.000000E+00
  in kB       0.53751     8.28018    -5.69471    -0.01723    -0.10030     0.23396
  largest force 2.5 meV/Å
```

The last point's cell, positions and forces are:

```
  volume of cell :      436.17
      direct lattice vectors                 reciprocal lattice vectors
     3.162870300  0.000000900  0.003165200     0.316183470 -0.000238306 -0.014945335
     0.003971600  5.571203300 -0.004810800     0.000018687  0.179478255 -0.018723803
     1.171917500  2.582084400 24.751911000    -0.000040429  0.000034914  0.040399193

 POSITION                                       TOTAL-FORCE (eV/Angst)
 -----------------------------------------------------------------------------------
      0.93134      6.84500     13.15173         0.000042      0.000174      0.000918
      2.46351      6.81192     15.65703         0.000020     -0.000475     -0.000048
      1.33764      6.70505     18.37536        -0.000511     -0.000340      0.000065
      4.10812      4.27583     23.03693        -0.000582     -0.000400     -0.000139
      1.28082      1.68501      1.03074        -0.000461     -0.000187     -0.000126
      3.70714      3.77349     23.41113         0.000331     -0.000030     -0.000545
      3.86051      3.46041     16.86367         0.000733      0.000404     -0.000160
      2.85252      3.79766     20.32135        -0.000257      0.000718      0.000193
      2.73761      2.12859     11.36915        -0.000096      0.000223     -0.000371
      1.36017      6.22462     13.19949        -0.000164      0.000169     -0.001184
      1.14942      2.59875      9.87499         0.000078     -0.000893     -0.000796
      2.73907      5.82101      3.37780        -0.000382     -0.000582      0.000538
      1.15467      1.62736      4.41123        -0.000219      0.000017     -0.000045
      1.03289      1.34331      1.64460         0.000178      0.000027     -0.000440
      2.73617      2.51909      5.04714        -0.000001      0.000096      0.000404
      2.19438      3.70962     14.42585         0.000121      0.000130      0.001500
      1.13896      4.03719     17.02065        -0.000731     -0.000180     -0.000006
      2.39453      4.01020     19.77545         0.000173     -0.000547      0.000306
      1.36557      6.61782     21.29184         0.000096     -0.000429      0.000701
      2.29714      7.02324     24.64120         0.000339     -0.000281     -0.000346
      4.19219      6.99635     21.83894         0.000178     -0.000168     -0.000651
      2.91535      6.29526     15.94346        -0.000527      0.000054      0.000025
      3.98891      6.27821     18.70807        -0.000060      0.000985      0.000238
      2.72353      5.19128     11.50648         0.000071      0.000382     -0.000409
      2.34840      3.70272     13.69574         0.000304      0.000943      0.000428
      1.14751      4.39571     10.61440         0.000010      0.000152      0.000111
      1.15629      5.13525      5.42099        -0.000126      0.000533      0.001494
      1.15206      1.69718      6.32679        -0.000109      0.000401     -0.000685
      2.58763      6.68425     24.04593        -0.000497      0.000052      0.000243
      2.74207      3.96054      1.96523        -0.000145      0.001083      0.000089
      2.73894      4.28505      3.41593         0.000251     -0.000415     -0.001780
      2.73309      3.98322      7.35063         0.000011     -0.000063      0.000233
      2.73508      5.90334      8.62864        -0.000183      0.001233     -0.000077
      1.15015      6.32080     10.84604         0.000724     -0.002356      0.000402
      2.73396      0.65618      5.51777         0.000290      0.000387     -0.000311
      1.15045      2.20017      8.09357         0.000671     -0.000752     -0.000082
      2.73025      3.66301     10.06186         0.000347     -0.001014      0.000366
      1.15452      3.32710      5.32980         0.000084      0.000949     -0.000056
 -----------------------------------------------------------------------------------
    total drift:                                0.000346     -0.000601      0.001079
```

Strain 6 is ε₃ = 2%.

```
point 1
DAV:  14    -0.206950229835E+03    0.93152E-06   -0.99010E-06 22520   0.207E-02
   1 F= -.20695023E+03 E0= -.20695023E+03  d E =0.000000E+00
  in kB     -10.51563    -9.84462   -26.14378     0.14105    -1.28267     0.98185
  largest force 480.8 meV/Å
point 2
DAV:  15    -0.207002818251E+03    0.12269E-05   -0.11582E-06 15312   0.129E-02
   1 F= -.20700282E+03 E0= -.20700282E+03  d E =0.000000E+00
  in kB      -5.61013    -5.13704    -4.59615    -0.02176     0.16109     0.13569
  largest force 66.5 meV/Å
point 3
DAV:  11    -0.207003891407E+03   -0.44732E-06   -0.15560E-06 15664   0.204E-02
   1 F= -.20700389E+03 E0= -.20700389E+03  d E =0.000000E+00
  in kB      -5.93996    -6.54151    -6.56357    -0.01796     0.13789     0.13543
  largest force 91.9 meV/Å
point 4
DAV:   9    -0.207004513409E+03   -0.59629E-06   -0.12988E-05 25624   0.258E-02
   1 F= -.20700451E+03 E0= -.20700451E+03  d E =0.000000E+00
  in kB      -5.75300    -5.89400    -7.48879    -0.00687    -0.08473     0.15959
  largest force 45.5 meV/Å
point 5
DAV:  14    -0.207004345447E+03    0.12923E-06   -0.37654E-07 11952   0.672E-03
   1 F= -.20700435E+03 E0= -.20700435E+03  d E =0.000000E+00
  in kB      -6.17945    -5.66235    -7.17626     0.00439    -0.10917     0.19732
  largest force 80.5 meV/Å
point 6
DAV:  14    -0.207005541946E+03   -0.70579E-07   -0.53758E-07 11656   0.685E-03
   1 F= -.20700554E+03 E0= -.20700554E+03  d E =0.000000E+00
  in kB      -5.80442    -5.95126    -6.78080    -0.01555     0.02104     0.15134
  largest force 19.8 meV/Å
point 7
DAV:  14    -0.207005980354E+03    0.11133E-07   -0.33574E-07 11456   0.662E-03
   1 F= -.20700598E+03 E0= -.20700598E+03  d E =0.000000E+00
  in kB      -5.90103    -5.86249    -6.67420    -0.00618     0.00787     0.16190
  largest force 10.2 meV/Å
point 8
DAV:  14    -0.207006096459E+03   -0.29782E-07   -0.26914E-07 10288   0.641E-03
   1 F= -.20700610E+03 E0= -.20700610E+03  d E =0.000000E+00
  in kB      -5.89136    -5.90069    -6.64828    -0.00970     0.01931     0.15035
  largest force 5.5 meV/Å
point 9
DAV:  14    -0.207006253466E+03    0.24556E-10   -0.38493E-07 11504   0.645E-03
   1 F= -.20700625E+03 E0= -.20700625E+03  d E =0.000000E+00
  in kB      -5.79517    -5.85655    -6.55244    -0.01210    -0.07590     0.14511
  largest force 10.2 meV/Å
point 10
DAV:  14    -0.207006365960E+03   -0.11328E-07   -0.31953E-07 11384   0.658E-03
   1 F= -.20700637E+03 E0= -.20700637E+03  d E =0.000000E+00
  in kB      -5.82566    -5.86433    -6.46835    -0.00899    -0.00561     0.13266
  largest force 5.6 meV/Å
point 11
DAV:  14    -0.207006366061E+03   -0.19272E-08   -0.13118E-08  9576   0.126E-03
   1 F= -.20700637E+03 E0= -.20700637E+03  d E =0.000000E+00
  in kB      -5.83145    -5.87067    -6.47574    -0.00863    -0.00500     0.13275
  largest force 5.2 meV/Å
```

The last point's cell, positions and forces are:

```
  volume of cell :      453.97
      direct lattice vectors                 reciprocal lattice vectors
     3.162870300  0.000000900  0.003228500     0.316183470 -0.000233540 -0.014652290
     0.003971600  5.684901300 -0.004907000     0.000018688  0.175888691 -0.018356670
     1.171917500  2.634780000 25.246949200    -0.000040429  0.000034216  0.039607052

 POSITION                                       TOTAL-FORCE (eV/Angst)
 -----------------------------------------------------------------------------------
      0.94265      6.98895     13.28647        -0.000641      0.000293      0.000156
      2.46123      6.94324     15.87911         0.000472     -0.000373      0.000059
      1.32113      6.83213     18.70771        -0.002912     -0.002659      0.001207
      4.10565      4.34753     23.55389         0.000549      0.000728      0.000687
      1.27139      1.71944      1.20178        -0.001216     -0.001490      0.001828
      3.70529      3.85337     23.93914        -0.000877     -0.001306      0.001073
      3.87239      3.54032     17.12004         0.000545      0.000893     -0.000895
      2.85403      3.89677     20.72274        -0.002196      0.001505     -0.002837
      2.73712      2.17415     11.50154         0.000003     -0.000201     -0.000713
      1.35031      6.35443     13.33370         0.000332     -0.000844     -0.000938
      1.14884      2.66238     10.03639         0.000044      0.001729      0.000102
      2.73707      5.89970      3.56911         0.000023      0.000465     -0.000183
      1.15306      1.64521      4.58688        -0.000039      0.000099     -0.000858
      1.03189      1.38044      1.82052         0.001471      0.001574     -0.002693
      2.73462      2.54831      5.23228         0.000000      0.000087      0.000756
      2.18564      3.80002     14.58945        -0.000053     -0.000295     -0.000175
      1.14816      4.11599     17.28754        -0.000625     -0.000666      0.000204
      2.40032      4.08690     20.16520         0.002484     -0.001205      0.002757
      1.41286      6.74454     21.75928        -0.001799      0.001680      0.003274
      2.28283      7.15727     25.21307        -0.001198      0.000603      0.002180
      1.04246      7.11988     22.28305         0.002680     -0.002617     -0.003609
      2.90975      6.43815     16.19021        -0.000386      0.000490     -0.000553
      3.98416      6.40708     19.06039         0.002614      0.002895     -0.001701
      2.72292      5.33141     11.63560        -0.000141     -0.000795     -0.000114
      2.33799      3.78795     13.85922        -0.000244      0.000000      0.000969
      1.14701      4.52472     10.71176        -0.000026     -0.000395      0.000104
      1.15471      5.21539      5.60650        -0.000026     -0.001870     -0.001787
      1.15067      1.73944      6.48884        -0.000039     -0.000141     -0.000694
      2.59701      6.80984     24.63517         0.000854     -0.000797     -0.001867
      2.73958      4.06437      2.13572         0.000057      0.000492      0.000412
      2.73722      4.36274      3.59302        -0.000123     -0.000087     -0.000003
      2.73198      4.05807      7.51777        -0.000061      0.000364      0.000347
      2.73397      6.02195      8.74325        -0.000084     -0.002031     -0.003432
      1.14930      6.46082     10.97286         0.000139      0.003024     -0.000692
      2.73242      0.66331      5.69097         0.000064      0.001234      0.003438
      1.14937      2.24765      8.25533         0.000212      0.000914      0.001119
      2.72971      3.75067     10.20074        -0.000014      0.000428      0.004275
      1.15302      3.37771      5.49286         0.000157     -0.001729     -0.001204
 -----------------------------------------------------------------------------------
    total drift:                               -0.000571      0.002536      0.001336
```

Strain 6 reversed is ε₃ = −2%.

```
point 1
DAV:  20    -0.206943534728E+03   -0.76671E-06   -0.46978E-06 20712   0.162E-02
   1 F= -.20694353E+03 E0= -.20694353E+03  d E =0.000000E+00
  in kB      -0.79716    -1.46549    17.52578    -0.17776     1.46474    -0.67456
  largest force 530.3 meV/Å
point 2
DAV:  14    -0.207002043729E+03    0.17439E-05   -0.42525E-06 18264   0.185E-02
   1 F= -.20700204E+03 E0= -.20700204E+03  d E =0.000000E+00
  in kB      -5.20675    -5.25664    -3.72300     0.01064    -0.33298     0.21998
  largest force 45.7 meV/Å
point 3
DAV:   9    -0.207003059534E+03    0.25001E-06   -0.11554E-05 21992   0.295E-02
   1 F= -.20700306E+03 E0= -.20700306E+03  d E =0.000000E+00
  in kB      -5.70372    -6.02698    -4.64513     0.02164    -0.19339     0.26376
  largest force 41.0 meV/Å
point 4
DAV:   9    -0.207004095521E+03   -0.13453E-06   -0.56367E-06 16496   0.200E-02
   1 F= -.20700410E+03 E0= -.20700410E+03  d E =0.000000E+00
  in kB      -5.75076    -5.75091    -4.47226     0.01203    -0.08598     0.26371
  largest force 16.2 meV/Å
point 5
DAV:  14    -0.207004315228E+03   -0.28232E-07   -0.56602E-07 10912   0.984E-03
   1 F= -.20700432E+03 E0= -.20700432E+03  d E =0.000000E+00
  in kB      -5.71361    -5.80471    -4.55926     0.00481    -0.12054     0.27469
  largest force 8.6 meV/Å
point 6
DAV:  14    -0.207004315885E+03    0.61290E-06   -0.38348E-06 22380   0.127E-02
   1 F= -.20700432E+03 E0= -.20700432E+03  d E =0.000000E+00
  in kB      -5.70313    -5.79220    -4.54781     0.00270    -0.12306     0.27309
  largest force 8.0 meV/Å
point 7
DAV:  14    -0.207004453817E+03    0.42837E-08   -0.18162E-07 12144   0.552E-03
   1 F= -.20700445E+03 E0= -.20700445E+03  d E =0.000000E+00
  in kB      -5.77757    -5.85193    -4.59445     0.01347    -0.04191     0.23819
  largest force 5.4 meV/Å
point 8
DAV:  14    -0.207004568127E+03    0.12624E-08   -0.13195E-07 12144   0.447E-03
   1 F= -.20700457E+03 E0= -.20700457E+03  d E =0.000000E+00
  in kB      -5.70964    -5.81780    -4.71191     0.01388    -0.06357     0.24791
  largest force 7.3 meV/Å
point 9
DAV:  14    -0.207004684006E+03   -0.41574E-07   -0.46901E-07 13284   0.706E-03
   1 F= -.20700468E+03 E0= -.20700468E+03  d E =0.000000E+00
  in kB      -5.81341    -5.94180    -5.07572     0.01316    -0.07468     0.31812
  largest force 26.5 meV/Å
point 10
DAV:  14    -0.207004779849E+03   -0.66293E-08   -0.14548E-07 12060   0.455E-03
   1 F= -.20700478E+03 E0= -.20700478E+03  d E =0.000000E+00
  in kB      -5.81059    -5.87590    -4.86121     0.01071    -0.03067     0.27917
  largest force 6.9 meV/Å
point 11
DAV:  14    -0.207004843416E+03   -0.88394E-08   -0.14760E-07 12264   0.453E-03
   1 F= -.20700484E+03 E0= -.20700484E+03  d E =0.000000E+00
  in kB      -5.80315    -5.85708    -4.86086     0.00834    -0.06322     0.28414
  largest force 6.9 meV/Å
point 12
DAV:  14    -0.207004911193E+03   -0.81445E-08   -0.10594E-07 12108   0.415E-03
   1 F= -.20700491E+03 E0= -.20700491E+03  d E =0.000000E+00
  in kB      -5.80888    -5.88181    -4.87888     0.00652    -0.04742     0.27227
  largest force 5.9 meV/Å
point 13
DAV:  14    -0.207005037227E+03   -0.15812E-07   -0.25892E-07 12144   0.562E-03
   1 F= -.20700504E+03 E0= -.20700504E+03  d E =0.000000E+00
  in kB      -5.83656    -5.89240    -5.04650     0.01279     0.00122     0.30664
  largest force 35.3 meV/Å
point 14
DAV:  14    -0.207005073602E+03   -0.44702E-08   -0.12983E-07 12144   0.417E-03
   1 F= -.20700507E+03 E0= -.20700507E+03  d E =0.000000E+00
  in kB      -5.78290    -5.83833    -4.82063     0.01238    -0.06227     0.26893
  largest force 19.9 meV/Å
point 15
DAV:  14    -0.207005153110E+03   -0.21223E-07   -0.17201E-07 12144   0.502E-03
   1 F= -.20700515E+03 E0= -.20700515E+03  d E =0.000000E+00
  in kB      -5.81010    -5.88794    -4.90839     0.00707    -0.03905     0.27610
  largest force 12.6 meV/Å
point 16
DAV:  14    -0.207005227813E+03   -0.94551E-08   -0.14529E-07 12144   0.443E-03
   1 F= -.20700523E+03 E0= -.20700523E+03  d E =0.000000E+00
  in kB      -5.80661    -5.86054    -5.03503     0.00947    -0.04663     0.29449
  largest force 25.6 meV/Å
point 17
DAV:  14    -0.207005260273E+03   -0.14958E-07   -0.11613E-07 12096   0.408E-03
   1 F= -.20700526E+03 E0= -.20700526E+03  d E =0.000000E+00
  in kB      -5.79016    -5.82433    -4.94981     0.02007    -0.05229     0.29938
  largest force 13.1 meV/Å
point 18
DAV:  14    -0.207005358649E+03   -0.21777E-07   -0.21039E-07 12144   0.540E-03
   1 F= -.20700536E+03 E0= -.20700536E+03  d E =0.000000E+00
  in kB      -5.77948    -5.77595    -4.84726     0.03184    -0.01788     0.28165
  largest force 18.0 meV/Å
point 19
DAV:  14    -0.207005423738E+03   -0.24257E-07   -0.17451E-07 12144   0.502E-03
   1 F= -.20700542E+03 E0= -.20700542E+03  d E =0.000000E+00
  in kB      -5.77122    -5.81072    -4.97516     0.04262    -0.04734     0.34768
  largest force 21.9 meV/Å
point 20
DAV:  14    -0.207005358669E+03   -0.18133E-07   -0.18543E-07 12144   0.483E-03
   1 F= -.20700536E+03 E0= -.20700536E+03  d E =0.000000E+00
  in kB      -5.77109    -5.76700    -4.83890     0.03233    -0.01828     0.28143
  largest force 18.2 meV/Å
point 21
DAV:  14    -0.207005358729E+03   -0.74760E-09   -0.11150E-08 10020   0.120E-03
   1 F= -.20700536E+03 E0= -.20700536E+03  d E =0.000000E+00
  in kB      -5.77372    -5.77035    -4.84177     0.03227    -0.01811     0.28147
  largest force 18.1 meV/Å
point 22
DAV:  14    -0.207005359113E+03    0.41701E-06   -0.40773E-06 22308   0.126E-02
   1 F= -.20700536E+03 E0= -.20700536E+03  d E =0.000000E+00
  in kB      -5.75581    -5.75217    -4.82369     0.03043    -0.02017     0.28062
  largest force 18.0 meV/Å
point 23
DAV:  14    -0.207005385254E+03   -0.19734E-07   -0.17181E-07 12144   0.486E-03
   1 F= -.20700539E+03 E0= -.20700539E+03  d E =0.000000E+00
  in kB      -5.76344    -5.82833    -4.93103     0.02359    -0.03394     0.28048
  largest force 4.6 meV/Å
point 24
DAV:  14    -0.207005385330E+03   -0.23520E-08   -0.14227E-08 12072   0.115E-03
   1 F= -.20700539E+03 E0= -.20700539E+03  d E =0.000000E+00
  in kB      -5.75935    -5.82448    -4.92808     0.02367    -0.03393     0.28041
  largest force 3.7 meV/Å
```

The last point's cell, positions and forces are:

```
  volume of cell :      436.17
      direct lattice vectors                 reciprocal lattice vectors
     3.162870300  0.000000900  0.003101900     0.316183470 -0.000233540 -0.015250342
     0.003971600  5.684901300 -0.004714600     0.000018688  0.175888691 -0.019105921
     1.171917500  2.634780000 24.256872800    -0.000040429  0.000034216  0.041223666

 POSITION                                       TOTAL-FORCE (eV/Angst)
 -----------------------------------------------------------------------------------
      0.95334      6.98015     12.94667         0.000480     -0.000326     -0.000104
      2.46208      6.95305     15.38180        -0.000212      0.000340     -0.000397
      1.31186      6.74729     17.97851         0.000669      0.000027     -0.000746
      4.14150      4.37943     22.54627        -0.000114      0.000275      0.000021
      1.26042      1.72994      0.93298        -0.001400     -0.000920      0.000558
      3.78503      3.83838     22.91141        -0.000449     -0.000329     -0.000347
      3.79563      3.48465     16.62652        -0.000755     -0.000654     -0.000582
      2.77560      3.96097     20.01154         0.000429      0.000682      0.000476
      2.76537      2.17536     11.18191         0.000010     -0.000735     -0.000605
      1.38792      6.36339     12.99365        -0.000242      0.000322     -0.000795
      1.17623      2.66451      9.71800         0.000306      0.000985     -0.000261
      2.76610      5.90110      3.25680        -0.000434     -0.000218      0.000146
      1.18104      1.64421      4.27163         0.000260      0.000173     -0.000374
      1.12017      1.42649      1.59880         0.001150      0.000812     -0.000643
      2.76265      2.54791      4.91508         0.000301     -0.000129      0.000997
      2.09748      3.79003     14.21417        -0.000234      0.000090     -0.000968
      1.05324      4.08211     16.76194         0.000438      0.000754      0.000759
      2.32056      4.09503     19.43891         0.000030     -0.000737     -0.000396
      1.27620      6.73137     20.85457         0.000618     -0.000360      0.000361
      2.35769      7.17468     24.10006         0.000425     -0.000249      0.000304
      4.09521      7.14858     21.36738        -0.000705      0.000103     -0.000439
      2.89403      6.41008     15.64942         0.000180     -0.000551      0.000052
      3.95160      6.37297     18.35389        -0.000545      0.000485      0.000657
      2.74966      5.33379     11.31455         0.000111      0.000306      0.000221
      2.28141      3.78232     13.49107        -0.000408      0.000077      0.000826
      1.17429      4.52453     10.39705         0.000334     -0.000468      0.000225
      1.18261      5.21465      5.29508         0.000284     -0.001095     -0.003543
      1.17845      1.73932      6.17218         0.000557     -0.000024      0.000209
      2.55680      6.86215     23.45493        -0.000762      0.000295     -0.000094
      2.76888      4.06571      1.82397         0.000316      0.000258     -0.000025
      2.76590      4.36432      3.28045         0.000374     -0.000188      0.000100
      2.75984      4.05800      7.20097         0.000138     -0.000197     -0.000227
      2.76162      6.02246      8.42405         0.000012     -0.000448     -0.001332
      1.17643      6.46234     10.65246        -0.000316      0.000152     -0.001081
      2.76035      0.66322      5.37643        -0.000053     -0.000297      0.002127
      1.17716      2.24842      7.93758        -0.000698      0.000173      0.001332
      2.75714      3.75217      9.88272         0.000071      0.001176      0.003336
      1.18110      3.37718      5.17743        -0.000167      0.000443      0.000253
 -----------------------------------------------------------------------------------
    total drift:                               -0.001598      0.003602     -0.000955
```

### From the stresses to their changes

With a finite basis, VASP's normal stresses carry an offset, which its energies don't, and which falls as one over the volume. It can be read from any strain that changes the volume, provided that both its cells settled and stayed in the same state. Between the two signs, Simpson's rule gives the work per volume as (σ₊ + 4σ₀ + σ₋)·ε/3, and the excess of that over the rise in energy per volume, divided by the change in relative volume, is the offset.

| strain | work (MPa) | rise in energy (MPa) | change in relative volume | offset (GPa) |
| --- | --- | --- | --- | --- |
| 4 | 22.90 | -1.00 | 0.040 | 0.597 |
| 5 | 23.14 | -0.75 | 0.040 | 0.597 |
| 6 | 23.00 | -0.35 | 0.040 | 0.584 |

Their median, 0.597 GPa, times the unstrained volume over the cell's own, is taken off every normal stress from here on. The values span 0.014 GPa. That leaves the unstrained cell with a stress of -0.011 -0.009 -0.020 0.005 -0.019 0.001 GPa.

Strain 1. Less the offset, the relaxed stress is -0.011 -0.010 -0.009 0.035 -0.017 0.003 GPa, and the opposite strain's -0.008 -0.002 -0.016 -0.016 -0.024 -0.003. Half their difference is -0.001 -0.004 0.003 0.026 0.004 0.003 GPa. From the first points, with the atoms clamped, it is -0.166 -0.130 0.203 1.118 -0.027 -0.039 GPa. The atoms relaxed away from where the strain put them. Taking half the difference between the two signs, the root mean square and the largest shift of each element are, in mÅ: H 102.9 and 166.3; Si 73.5 and 123.6; Sc 80.0 and 94.9; Ti 57.7 and 72.2.

Strain 2. Less the offset, the relaxed stress is -0.004 -0.003 0.000 0.007 0.003 -0.002 GPa, and the opposite strain's -0.015 -0.021 -0.018 0.005 -0.024 0.004. Half their difference is 0.006 0.009 0.009 0.001 0.014 -0.003 GPa. From the first points, with the atoms clamped, it is -0.019 -0.042 -0.128 -0.027 0.995 -0.051 GPa. The atoms relaxed away from where the strain put them. Taking half the difference between the two signs, the root mean square and the largest shift of each element are, in mÅ: H 175.2 and 324.4; Si 69.0 and 111.5; Sc 83.7 and 107.4; Ti 60.8 and 85.1.

Strain 3. Less the offset, the relaxed stress is -0.030 -0.022 -0.016 0.004 -0.024 0.881 GPa, and the opposite strain's -0.032 -0.013 -0.021 -0.001 -0.016 -0.889. Half their difference is 0.001 -0.004 0.002 0.002 -0.004 0.885 GPa. From the first points, with the atoms clamped, it is 0.009 -0.008 -0.024 -0.039 -0.052 1.401 GPa. The atoms relaxed away from where the strain put them. Taking half the difference between the two signs, the root mean square and the largest shift of each element are, in mÅ: H 28.5 and 54.1; Si 25.6 and 35.3; Sc 5.6 and 5.7; Ti 15.5 and 24.2.

Strain 4. Less the offset, the relaxed stress is 1.002 0.564 -0.014 -0.001 -0.020 -0.003 GPa, and the opposite strain's -1.107 -0.678 -0.038 0.005 -0.022 -0.004. Half their difference is 1.054 0.621 0.012 -0.003 0.001 0.001 GPa. From the first points, with the atoms clamped, it is 1.611 0.887 0.499 -0.108 -0.010 0.005 GPa. The atoms relaxed away from where the strain put them. Taking half the difference between the two signs, the root mean square and the largest shift of each element are, in mÅ: H 34.6 and 63.3; Si 28.2 and 34.8; Sc 24.0 and 33.5; Ti 20.8 and 25.1.

Strain 5. Less the offset, the relaxed stress is 0.611 1.361 -0.011 0.002 -0.019 -0.006 GPa, and the opposite strain's -0.663 -1.437 -0.040 0.010 -0.023 0.002. Half their difference is 0.637 1.399 0.015 -0.004 0.002 -0.004 GPa. From the first points, with the atoms clamped, it is 0.884 2.283 0.437 -0.087 -0.025 -0.005 GPa. The atoms relaxed away from where the strain put them. Taking half the difference between the two signs, the root mean square and the largest shift of each element are, in mÅ: H 42.8 and 88.7; Si 28.8 and 41.0; Sc 25.3 and 31.3; Ti 17.2 and 20.3.

Strain 6. Less the offset, the relaxed stress is -0.002 0.002 0.062 0.001 -0.013 0.001 GPa, and the opposite strain's -0.033 -0.027 -0.117 0.003 -0.028 -0.002. Half their difference is 0.016 0.014 0.089 -0.001 0.007 0.002 GPa. From the first points, with the atoms clamped, it is 0.498 0.431 2.195 0.137 -0.083 -0.016 GPa. The atoms relaxed away from where the strain put them. Taking half the difference between the two signs, the root mean square and the largest shift of each element are, in mÅ: H 77.0 and 117.1; Si 53.3 and 88.6; Sc 53.4 and 57.8; Ti 40.6 and 52.8.

### Checks

The energies give a second estimate of each strain's stiffness, ε·Cε/|ε|², which owes nothing to the stresses. It can be much noisier, since the number of plane waves changes in steps with the cell, and so is only a check against gross errors. The sag is the work done on a cell, by the trapezoid rule, less its rise in energy, as a mean over the two signs. It is near zero if the response is linear, and large if the atoms or electrons fell into another state.

| strain | stiffness from the stresses (GPa) | from the energies (GPa) | mean sag (meV/atom) | largest shift of an atom (mÅ) | largest stress that the fit misses (GPa) |
| --- | --- | --- | --- | --- | --- |
| 1 | 0.9 | 0.7 | 0.007 | 207.2 | 0.002 |
| 2 | 0.5 | -0.1 | 0.020 | 373.3 | 0.002 |
| 3 | 29.5 | 29.3 | 0.007 | 109.5 | 0.001 |
| 4 | 52.7 | 51.4 | 0.019 | 102.3 | 0.008 |
| 5 | 70.0 | 69.7 | 0.004 | 143.2 | 0.008 |
| 6 | 4.5 | 3.9 | 0.009 | 159.5 | 0.003 |

To test the k-mesh, strain 1's relaxed cells were calculated again on a 18×10×3 mesh, without relaxing further. Less the offset, the stress came out, in GPa, as:

```
strain 1          0.0148 -0.0091 -0.0169 0.0386 -0.0161 -0.0025
strain 1 reversed 0.0176 -0.0004 -0.0238 -0.0132 -0.0232 -0.0081
```

Divided by the strain's smallest component, 3%, the change in half their difference moves a constant by at most 0.01 GPa.

To test the strain's size, strain 3 was repeated at half of it.

For ε₆ = 1.5%, the points were:

```
point 1
DAV:  21    -0.206993425224E+03    0.16071E-05   -0.25146E-06 17768   0.137E-02
   1 F= -.20699343E+03 E0= -.20699343E+03  d E =0.000000E+00
  in kB      -5.65471    -5.60270    -5.47366    -7.00141     0.12396     0.44643
  largest force 181.0 meV/Å
point 2
DAV:   8    -0.206998590521E+03    0.16585E-05   -0.17823E-05 25488   0.361E-02
   1 F= -.20699859E+03 E0= -.20699859E+03  d E =0.000000E+00
  in kB      -5.87539    -5.95083    -5.90776    -4.20802    -0.00738     0.12570
  largest force 19.8 meV/Å
point 3
DAV:   8    -0.206998644625E+03    0.69293E-06   -0.49703E-06 17928   0.226E-02
   1 F= -.20699864E+03 E0= -.20699864E+03  d E =0.000000E+00
  in kB      -5.77302    -5.77885    -5.83368    -4.39359    -0.09282     0.31219
  largest force 15.4 meV/Å
point 4
DAV:   8    -0.206998622427E+03   -0.74215E-08   -0.17729E-06 16984   0.188E-02
   1 F= -.20699862E+03 E0= -.20699862E+03  d E =0.000000E+00
  in kB      -5.93494    -5.90419    -5.82209    -4.52870    -0.04233     0.28949
  largest force 18.0 meV/Å
point 5
DAV:  14    -0.206998837134E+03   -0.35341E-07   -0.38985E-07 10264   0.921E-03
   1 F= -.20699884E+03 E0= -.20699884E+03  d E =0.000000E+00
  in kB      -5.83767    -5.87544    -5.81344    -4.47332     0.03250     0.14518
  largest force 9.8 meV/Å
point 6
DAV:  14    -0.206998861584E+03   -0.47929E-07   -0.39506E-07 10080   0.946E-03
   1 F= -.20699886E+03 E0= -.20699886E+03  d E =0.000000E+00
  in kB      -5.79922    -5.81989    -5.82269    -4.43330    -0.11892     0.29883
  largest force 9.1 meV/Å
point 7
DAV:  14    -0.206998895231E+03   -0.34789E-07   -0.18091E-07 10160   0.608E-03
   1 F= -.20699890E+03 E0= -.20699890E+03  d E =0.000000E+00
  in kB      -5.84342    -5.86674    -5.85000    -4.43631    -0.04443     0.22912
  largest force 4.7 meV/Å
point 8
DAV:  14    -0.206998931168E+03   -0.16316E-07   -0.21175E-07 10032   0.552E-03
   1 F= -.20699893E+03 E0= -.20699893E+03  d E =0.000000E+00
  in kB      -5.82535    -5.84781    -5.82507    -4.45227    -0.03786     0.21401
  largest force 6.7 meV/Å
point 9
DAV:  14    -0.206998967839E+03   -0.87875E-08   -0.19119E-07 10192   0.485E-03
   1 F= -.20699897E+03 E0= -.20699897E+03  d E =0.000000E+00
  in kB      -5.83977    -5.86839    -5.83457    -4.45404    -0.01608     0.22900
  largest force 9.2 meV/Å
point 10
DAV:  14    -0.206999059863E+03   -0.32428E-07   -0.22362E-07 10448   0.613E-03
   1 F= -.20699906E+03 E0= -.20699906E+03  d E =0.000000E+00
  in kB      -5.85182    -5.90081    -5.91319    -4.45039    -0.01026     0.22596
  largest force 36.0 meV/Å
point 11
DAV:  14    -0.206999158397E+03   -0.19985E-07   -0.17107E-07 10304   0.566E-03
   1 F= -.20699916E+03 E0= -.20699916E+03  d E =0.000000E+00
  in kB      -5.81892    -5.85527    -5.85909    -4.39445    -0.04168     0.23006
  largest force 13.6 meV/Å
point 12
DAV:  14    -0.206999227620E+03   -0.27181E-07   -0.20801E-07 10288   0.583E-03
   1 F= -.20699923E+03 E0= -.20699923E+03  d E =0.000000E+00
  in kB      -5.85200    -5.84086    -5.89685    -4.42436     0.01414     0.29999
  largest force 41.1 meV/Å
point 13
DAV:  14    -0.206999306637E+03   -0.31017E-07   -0.18291E-07 10304   0.545E-03
   1 F= -.20699931E+03 E0= -.20699931E+03  d E =0.000000E+00
  in kB      -5.78929    -5.79397    -5.92641    -4.41811     0.00751     0.24153
  largest force 44.5 meV/Å
point 14
DAV:  14    -0.206999228073E+03    0.50683E-06   -0.46245E-06 22500   0.138E-02
   1 F= -.20699923E+03 E0= -.20699923E+03  d E =0.000000E+00
  in kB      -5.83474    -5.82161    -5.87965    -4.42507     0.01144     0.29930
  largest force 41.9 meV/Å
point 15
DAV:  14    -0.206999287865E+03   -0.14777E-07   -0.13421E-07 12144   0.467E-03
   1 F= -.20699929E+03 E0= -.20699929E+03  d E =0.000000E+00
  in kB      -5.79530    -5.82203    -5.81612    -4.40551    -0.03707     0.22795
  largest force 4.2 meV/Å
point 16
DAV:  14    -0.206999287920E+03   -0.90949E-09   -0.10751E-08 12072   0.103E-03
   1 F= -.20699929E+03 E0= -.20699929E+03  d E =0.000000E+00
  in kB      -5.79638    -5.82311    -5.81705    -4.40548    -0.03706     0.22776
  largest force 2.9 meV/Å
```

For ε₆ = −1.5%, the points were:

```
point 1
DAV:  14    -0.206993470752E+03    0.47394E-06   -0.67054E-06 20120   0.156E-02
   1 F= -.20699347E+03 E0= -.20699347E+03  d E =0.000000E+00
  in kB      -5.66938    -5.76471    -5.81684     6.99591    -0.24309    -0.06699
  largest force 183.5 meV/Å
point 2
DAV:   8    -0.206998643996E+03    0.89455E-06   -0.14104E-05 22440   0.297E-02
   1 F= -.20699864E+03 E0= -.20699864E+03  d E =0.000000E+00
  in kB      -5.79221    -5.94204    -5.81857     4.23760    -0.03542     0.26020
  largest force 17.8 meV/Å
point 3
DAV:   8    -0.206998748431E+03    0.26189E-06   -0.86884E-06 21912   0.276E-02
   1 F= -.20699875E+03 E0= -.20699875E+03  d E =0.000000E+00
  in kB      -5.84757    -5.88058    -5.79690     4.42216    -0.02462    -0.00238
  largest force 12.7 meV/Å
point 4
DAV:   8    -0.206998814238E+03    0.30842E-07   -0.31824E-06 12824   0.229E-02
   1 F= -.20699881E+03 E0= -.20699881E+03  d E =0.000000E+00
  in kB      -5.81612    -5.90735    -5.82185     4.47392    -0.01515     0.15672
  largest force 4.5 meV/Å
point 5
DAV:  14    -0.206998784812E+03   -0.12506E-07   -0.19543E-07 10264   0.558E-03
   1 F= -.20699878E+03 E0= -.20699878E+03  d E =0.000000E+00
  in kB      -5.83916    -5.92456    -5.79975     4.46685    -0.01656     0.21957
  largest force 8.8 meV/Å
point 6
DAV:  14    -0.206998837685E+03   -0.25394E-07   -0.24971E-07 10184   0.738E-03
   1 F= -.20699884E+03 E0= -.20699884E+03  d E =0.000000E+00
  in kB      -5.80171    -5.87769    -5.78392     4.44655    -0.01032     0.14765
  largest force 7.1 meV/Å
point 7
DAV:  14    -0.206998840982E+03   -0.34796E-07   -0.28600E-07  9976   0.551E-03
   1 F= -.20699884E+03 E0= -.20699884E+03  d E =0.000000E+00
  in kB      -5.78410    -5.87728    -5.81932     4.43972    -0.05483     0.20036
  largest force 5.2 meV/Å
point 8
DAV:  14    -0.206998860113E+03   -0.10828E-07   -0.17545E-07  9808   0.502E-03
   1 F= -.20699886E+03 E0= -.20699886E+03  d E =0.000000E+00
  in kB      -5.81156    -5.90215    -5.81831     4.44454    -0.00952     0.18521
  largest force 3.2 meV/Å
point 9
DAV:  14    -0.206998873475E+03   -0.25300E-07   -0.19748E-07 10112   0.669E-03
   1 F= -.20699887E+03 E0= -.20699887E+03  d E =0.000000E+00
  in kB      -5.79588    -5.87619    -5.79000     4.44846    -0.02859     0.17757
  largest force 4.5 meV/Å
point 10
DAV:  14    -0.206998873543E+03   -0.17717E-08   -0.22336E-08  9136   0.175E-03
   1 F= -.20699887E+03 E0= -.20699887E+03  d E =0.000000E+00
  in kB      -5.79095    -5.87069    -5.78466     4.44881    -0.02908     0.17718
  largest force 4.5 meV/Å
```

Less the offset, the relaxed stress is -0.018 -0.015 -0.016 0.004 -0.023 0.441 GPa, and the opposite strain's -0.018 -0.010 -0.019 0.003 -0.018 -0.445. Half their difference is 0.000 -0.002 0.002 0.000 -0.003 0.443 GPa. Doubled, that is 0.001 -0.005 0.003 0.001 -0.005 0.885 GPa, against the whole strain's 0.001 -0.004 0.002 0.002 -0.004 0.885. The difference has a part of 0.0001 GPa that is common to the three normal stresses, and at most 0.0017 GPa besides. The first is read as noise in the pressure, which any strain would have, and over a normal strain of 2% it is 0.00 GPa in a constant. The second holds noise as well as any curvature, and over the whole strain's smallest component, 3%, it is 0.06 GPa.

### The tensor

A least-squares fit of a tensor with the crystal's symmetry to all these stresses has 15 to spare. It leaves at most 0.40 GPa unexplained in a constant, and a standard deviation of 0.16 GPa. With the atoms relaxed it is, in GPa:

```
    52.7     31.4      0.7     -0.1      0.1      0.0
    31.4     70.0      0.7     -0.2      0.2     -0.2
     0.7      0.7      4.5      0.1      0.3      0.1
    -0.1     -0.2      0.1      0.9      0.1      0.1
     0.1      0.2      0.3      0.1      0.5     -0.1
     0.0     -0.2      0.1      0.1     -0.1     29.5
```

With the atoms clamped it is:

```
    80.5     44.3     24.9     -5.5     -0.6      0.3
    44.3    114.1     21.7     -4.3     -1.3     -0.2
    24.9     21.7    109.8      6.8     -4.2     -0.8
    -5.5     -4.3      6.8     37.3     -0.9     -1.3
    -0.6     -1.3     -4.2     -0.9     33.2     -1.7
     0.3     -0.2     -0.8     -1.3     -1.7     46.7
```

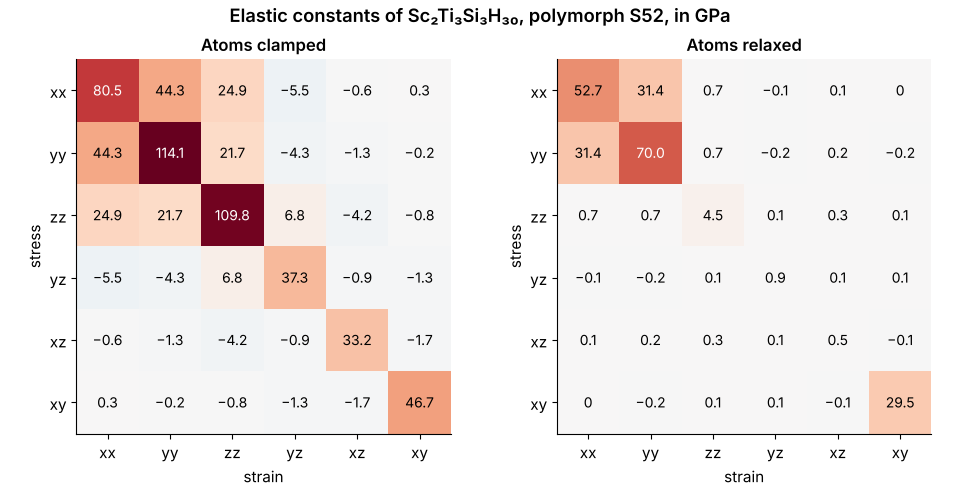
The elastic constants of polymorph S52 in GPa, with the atoms carried along by the strain (left) and after they relax (right). The atoms' own relaxation lowers the six diagonal constants by 35 to 99%.

The error bar of a constant is taken as the root of the summed squares of the fit's scatter, the change with the mesh and the change with the size of the strain, which is √(0.16² + 0.01² + 0.06²) = 0.17 GPa. A constant with an index of 1, 2 or 3 also has the noise in the pressure, which makes √(0.17² + 0.00²) = 0.17 GPa. It covers those alone, as far as the runs here test them. It leaves out the cutoff, the Fourier grids, the limit on forces, the stress left in the unstrained cell, the functional's error and the effect of temperature.

A crystal is mechanically stable if every strain costs energy, which needs all six eigenvalues to be positive in Kelvin's form, where each shear's row and column is multiplied by √2. They are 0.8, 1.7, 4.5, 28.7, 59.0 and 94.0 GPa. It is mechanically stable, since the tensor's least eigenvalue is 0.8 GPa, for a strain in the proportions ε₃ = −0.08, ε₄ = −0.18, ε₅ = 1. This tests uniform strains only. The atoms relax within each strained cell's own size and symmetry, so an unstable vibration need not show.

A strain moves atoms by up to 0.37 Å, so the softer constants may depend on the strain's size.

Its stability has little margin, since 24 of 1,000 tensors drawn with the error bars as standard deviations are unstable.

### A polycrystal's moduli

The compliance is the tensor's inverse. In 1/TPa it is:

```
   25.94   -11.63    -2.06     0.41    -0.82    -0.10
  -11.63    19.56    -0.95     3.20    -6.45     0.09
   -2.06    -0.95   236.25     0.38  -165.55    -1.31
    0.41     3.20     0.38  1186.72  -217.60    -4.40
   -0.82    -6.45  -165.55  -217.60  2360.07    10.60
   -0.10     0.09    -1.31    -4.40    10.60    33.97
```

Voigt's bound gives every grain the same strain. With A = C₁₁ + C₂₂ + C₃₃ = 127.2, B = C₁₂ + C₁₃ + C₂₃ = 32.9 and D = C₄₄ + C₅₅ + C₆₆ = 30.8 GPa, the bulk modulus is (A + 2B)/9 = 21.4 GPa and the shear modulus (A − B + 3D)/15 = 12.4 GPa. Reuss's bound gives every grain the same stress. The same sums of the compliance are A′ = 281.75, B′ = -14.64 and D′ = 3580.76 per TPa, so the bulk modulus is 1/(A′ + 2B′) = 4.0 GPa and the shear modulus 15/(4A′ − 4B′ + 3D′) = 1.3 GPa.

Hill's means of the two bounds are K = 12.7 GPa and G = 6.9 GPa. Young's modulus is then 9KG/(3K + G) = 17.4 GPa, and Poisson's ratio (3K − 2G)/(6K + 2G) = 0.271. The universal index of anisotropy comes from the ratios of the bounds, as 5 × 12.448/1.258 + 21.430/3.961 − 6 = 48.90, where an isotropic solid has 0. The bounds are so far apart that the means are only a rough guide.

Pugh's ratio K/G is 1.85. The larger it is, the more easily the crystal shears for its resistance to compression.

### How it depends on direction

Written with four indices, C_ijkl is the entry of Voigt's matrix, and S_ijkl is that of the compliance above, halved for each of its two pairs of indices that is a shear. Along a unit vector n, Young's modulus is 1/(S_ijkl n_i n_j n_k n_l), and the linear compressibility, by which a pressure shortens that direction, is S_ijkk n_i n_j. The shear modulus and Poisson's ratio also depend on a second direction at right angles, so the table has their ranges. The squares of the three sound speeds are the eigenvalues of C_ijkl n_j n_l over the density. The directions are those of the conventional cell.

| direction | Young's modulus (GPa) | linear compressibility (1/TPa) | shear modulus (GPa) | Poisson's ratio | sound speeds (km/s) |
| --- | --- | --- | --- | --- | --- |
| [1 0 0] | 38.5 | 12.08 | 0.4 to 29.5 | 0.09 to 0.45 | 0.59, 4.77, 6.37 |
| [0 1 0] | 51.1 | 6.97 | 0.8 to 29.5 | 0.01 to 0.64 | 0.81, 4.77, 7.34 |
| [0 0 1] | 4.3 | 222.56 | 0.4 to 0.9 | -0.01 to 0.05 | 0.73, 1.18, 1.87 |
| [1 1 0] | 67.5 | 7.68 | 0.8 to 17.0 | 0.11 to 0.37 | 0.80, 3.82, 7.67 |
| [1 −1 0] | 67.9 | 8.67 | 0.6 to 16.9 | -0.04 to 0.45 | 0.73, 3.80, 7.69 |
| [1 0 1] | 4.2 | 195.61 | 0.4 to 0.9 | 0.01 to 0.16 | 0.96, 1.60, 1.90 |
| [1 0 −1] | 3.5 | 243.40 | 0.4 to 0.9 | -0.01 to 0.16 | 0.82, 1.22, 1.84 |
| [0 1 1] | 3.5 | 203.68 | 0.5 to 1.2 | -0.02 to 0.30 | 1.56, 1.79, 2.50 |
| [0 1 −1] | 4.2 | 220.89 | 0.4 to 0.9 | 0.00 to 0.07 | 0.84, 1.26, 1.85 |
| [1 1 1] | 3.6 | 179.56 | 0.5 to 1.3 | 0.01 to 0.34 | 1.46, 1.77, 2.83 |
| [1 1 −1] | 3.6 | 241.61 | 0.4 to 0.9 | -0.02 to 0.15 | 0.81, 1.37, 1.83 |
| [1 −1 1] | 3.9 | 194.14 | 0.5 to 0.9 | 0.01 to 0.23 | 1.02, 1.68, 1.89 |
| [1 −1 −1] | 3.0 | 222.74 | 0.5 to 1.2 | -0.04 to 0.38 | 1.54, 1.79, 2.53 |

Over all directions, given as Cartesian unit vectors, Young's modulus runs from 1.3 GPa along (-0.64, 0.10, 0.76) to 73.0 GPa along (-0.64, 0.77, 0.00), and the linear compressibility runs from -17.53 per TPa along (0.95, 0.00, 0.33) to 263.03 per TPa along (-0.33, 0.01, 0.95). The shear modulus runs from 0.4 to 29.5 GPa, and Poisson's ratio from -0.92 to 1.60. It lengthens along one direction under pressure. For some directions of pull it widens sideways, with a negative Poisson's ratio.

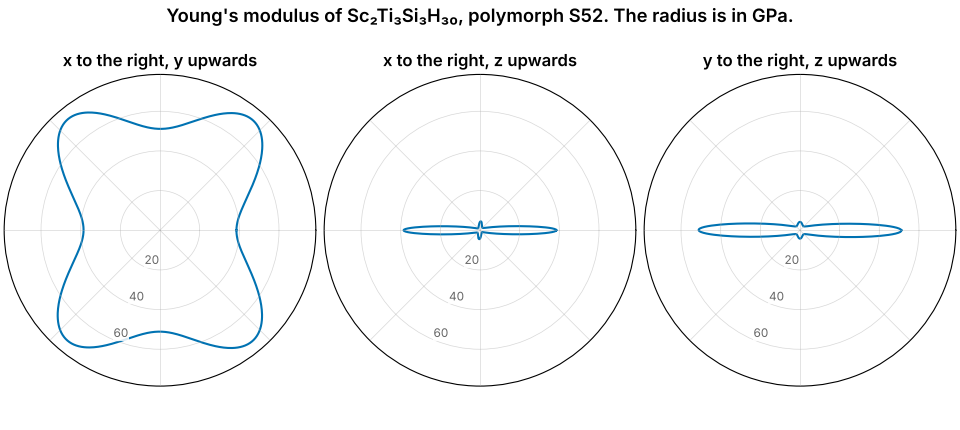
Young's modulus of polymorph S52 along each direction in the three Cartesian planes. An isotropic solid would give three equal circles. Over all directions, in these planes or not, it runs from 1.3 to 73.0 GPa.

### Sound and the Debye temperature

With the standard atomic masses, the cell's 348.01 u in 445.07 Å³ make a density ρ of 1.298 g/cm³. In a polycrystal the longitudinal speed is √((K + 4G/3)/ρ) = 4.101 km/s and the transverse √(G/ρ) = 2.297 km/s. With these as v_l and v_t, Debye's mean speed is v = [(2/v_t³ + 1/v_l³)/3]^(−1/3) = 2.557 km/s. Averaging the single crystal's own 1/v³ over directions gives 1.325 km/s instead. With 38 atoms in the cell, Debye's wave number is k_D = (6π² N/V)^(1/3) = 1.7163 per Å, and the Debye temperature is ħ k_D v/k_B = 335 K. It governs the lattice's heat capacity at low temperatures, and ignores the optical branches.

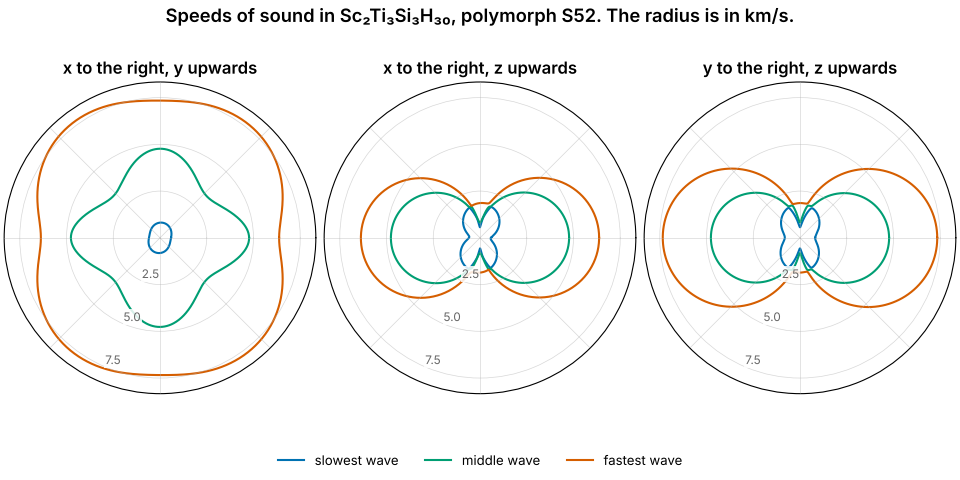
The phase speeds of the three sound waves of polymorph S52 along each direction in the three Cartesian planes. In these planes the slowest falls to 0.57 km/s, and the fastest reaches 7.72 km/s.

For error bars, the working above was repeated on 1,000 tensors. In each, every independent constant was shifted by a Gaussian draw with a standard deviation of 0.17 GPa. The noise in the pressure, 0.00 GPa, was drawn once for all the constants whose indices are both at most 3, and separately for each that has one such index. 24 of those tensors were unstable, and were left out. Half the range that holds the middle 68% of the results gives K = 12.7 ± 0.2 GPa, G = 6.9 ± 0.2 GPa, a Young's modulus of 17.4 ± 0.4 GPa, a Poisson's ratio of 0.271 ± 0.005, a longitudinal speed of 4.10 ± 0.03 km/s, a transverse speed of 2.30 ± 0.03 km/s and a Debye temperature of 335 ± 5 K. These leave out the uncertainty of Hill's mean itself, which the bounds put within ±8.7 GPa for K and ±5.6 GPa for G.

### Films

A film that is held to a substrate has an equal strain e in its plane and no stress on its faces. Its energy per volume is M e², where M is the plane's biaxial modulus, and its strain along the normal is proportional to e. The tensor gives these for the low-index planes:

| plane | biaxial modulus (GPa) | normal strain over e | energy at a misfit of 2% (meV/atom) |
| --- | --- | --- | --- |
| (1 0 0) | 28.1 | -0.58 | 0.8 |
| (0 1 0) | 21.8 | -0.50 | 0.6 |
| (0 0 1) | 92.5 | -0.28 | 2.7 |
| (1 1 0) | 36.7 | -0.36 | 1.1 |
| (1 0 1) | 27.5 | -0.72 | 0.8 |
| (1 0 −1) | 28.2 | -0.70 | 0.8 |
| (1 −1 0) | 36.4 | -0.38 | 1.1 |
| (0 1 1) | 21.8 | -0.52 | 0.6 |
| (0 1 −1) | 21.5 | -0.74 | 0.6 |
| (1 1 1) | 36.4 | -0.39 | 1.1 |
| (1 1 −1) | 36.7 | -0.49 | 1.1 |
| (1 −1 1) | 35.9 | -0.54 | 1.1 |
| (1 −1 −1) | 36.6 | -0.41 | 1.1 |

### How far to trust it

These are the constants of a perfect crystal at 0 K without vibrations. Warming usually softens a crystal, and pores soften a polycrystal much more. No error bar here covers the functional's own error.

These runs' unstrained cell had stopped short of its minimum: a later relaxation ended slightly lower, with some atoms well away from their places here. So the values may be off by more than their error bars or ranges, most of all for the softest strains.

## Valence photoemission of Sc2Ti3Si3H30, polymorph S52

An X-ray ejects a valence electron from close to a nucleus, where its orbital is much as in the free atom. So the spectrum is the density of filled states, with each element's s, p, d and f parts weighted by that atomic shell's cross-section: I(E) = Σ (σ/s) × D(E), with s the share that is explained below. The weights fall at different rates as the photons harden, so two photon energies tell the orbitals apart.

The states are from r²SCAN, at a cutoff of 500 eV, on the structure that r²SCAN+rVV10 relaxed, and are repeated in LAK, a meta-GGA of another design, for an error bar. Their energies are Kohn–Sham levels, which put localised bands at too small a binding energy. Spin–orbit splitting, satellites, lifetimes and the angle of emission are left out. Spectra are broadened to 0.6 eV at half height.

A cross-section is for a whole electron, while D(E) counts only the part of each state that lies inside the atoms' spheres. So each cross-section is divided by the share of the free atom's orbital that lies inside the same sphere. That is rough where the share is small, as for a cation's empty outer shells.

Nothing bound by more than 34 eV is shown. That limit cuts through these bands, whose peaks may be missing or too low: Ti p in S52, Ti p in TiSi2.

Polymorph S52 has the space group P1 and 38 atoms in its cell. Taken as metals: Sc2Ti3Si3H30, ScH3, TiSi2, TiH2.

For reference, H2, ScH3, TiSi2 and TiH2 are relaxed in the same way and put through the same calculation. They made up the lowest mixture of competing phases at 0 K in the learned potential of the structure search. DFT may favour another mixture, so a sample that split could hold other phases, with other spectra.

The cross-sections are calculated for free atoms in their ground configurations, in the Hartree–Fock–Slater model, without relativity. For each electron of a shell l they are σ = (4π²αω/3)[l R(l − 1)² + (l + 1) R(l + 1)²]/(2l + 1), with R the radial dipole integral to the continuum. Each orbital is given the cross-section of the element's outermost shell of that kind. Where the filled s or p shell beneath is in the valence too, states within 6 eV of that deep band's peak are given the deep shell's cross-section instead. A d or f part with no such shell in the valence is mostly the neighbours' tails, and gets no weight.

| Shell | Level in the free atom (eV) | Barns per electron at 1.5 keV | Barns per electron at 6 keV | Radius set for the sphere (Å) | Share inside it |
| --- | --- | --- | --- | --- | --- |
| H 1s | -13.6 | 2.94 | 0.0263 | 0.6 | 0.396 |
| H 2p | -3.4 | 0.000827 | 0.00000186 | 0.6 | 0.00616 |
| Si 3s | -13.6 | 538 | 16.4 | 1.11 | 0.571 |
| Si 3p | -6.5 | 92.5 | 0.771 | 1.11 | 0.358 |
| Sc 4p | -3.3 | 49.7 | 0.668 | 1.45 | 0.0837 |
| Sc 3p | -39.2 | 1440 | 19 | 1.45 | 0.995 |
| Sc 3d | -7.2 | 56.9 | 0.169 | 1.45 | 0.907 |
| Ti 4s | -6.2 | 237 | 10.4 | 1.45 | 0.315 |
| Ti 4p | -3.4 | 58.3 | 0.831 | 1.45 | 0.104 |
| Ti 3d | -8.6 | 90.9 | 0.285 | 1.45 | 0.938 |
| Sc 4s | -5.9 | 209 | 8.92 | 1.45 | 0.264 |

### Sc2Ti3Si3H30, polymorph S52

In r²SCAN, on a 12×7×2 mesh, the Fermi level is at 1.0361 eV. The settings and the last cycles are below, and then, as a sample of VASP's projections, those of the highest filled band at the first k-point. The atoms are 30 H, 3 Si, 2 Sc, 3 Ti, in that order.

```
ENCUT = 500
ISMEAR = 0
SIGMA = 0.1
METAGGA = R2SCAN
LORBIT = 1
RWIGS = 0.6 1.11 1.45 1.45

       N       E                     dE             d eps       ncg     rms          rms(c)
DAV:  11    -0.209481047703E+03    0.55402E-04   -0.17889E-04 20328   0.103E-01    0.185E-02
DAV:  12    -0.209481046153E+03    0.15496E-05   -0.88113E-05 16600   0.602E-02
   1 F= -.20948105E+03 E0= -.20946847E+03  d E =-.251482E-01

band    47 # energy    0.96770237 # occ.  1.66642921
ion      s     py     pz     px    dxy    dyz    dz2    dxz  x2-y2  fy3x2   fxyz   fyz2    fz3   fxz2   fzx2    fx3    tot
    1  0.003  0.000  0.000  0.000  0.000  0.000  0.000  0.000  0.000  0.000  0.000  0.000  0.000  0.000  0.000  0.000  0.004
    2  0.000  0.000  0.000  0.000  0.000  0.000  0.000  0.000  0.000  0.000  0.000  0.000  0.000  0.000  0.000  0.000  0.000
    3  0.000  0.000  0.000  0.000  0.000  0.000  0.000  0.000  0.000  0.000  0.000  0.000  0.000  0.000  0.000  0.000  0.000
    4  0.000  0.000  0.000  0.000  0.000  0.000  0.000  0.000  0.000  0.000  0.000  0.000  0.000  0.000  0.000  0.000  0.000
    5  0.000  0.000  0.000  0.000  0.000  0.000  0.000  0.000  0.000  0.000  0.000  0.000  0.000  0.000  0.000  0.000  0.000
    6  0.000  0.000  0.000  0.000  0.000  0.000  0.000  0.000  0.000  0.000  0.000  0.000  0.000  0.000  0.000  0.000  0.000
    7  0.000  0.000  0.000  0.000  0.000  0.000  0.000  0.000  0.000  0.000  0.000  0.000  0.000  0.000  0.000  0.000  0.000
    8  0.000  0.000  0.000  0.000  0.000  0.000  0.000  0.000  0.000  0.000  0.000  0.000  0.000  0.000  0.000  0.000  0.000
    9  0.001  0.000  0.000  0.000  0.000  0.000  0.000  0.000  0.000  0.000  0.000  0.000  0.000  0.000  0.000  0.000  0.002
   10  0.001  0.000  0.000  0.000  0.000  0.000  0.000  0.000  0.000  0.000  0.000  0.000  0.000  0.000  0.000  0.000  0.002
   11  0.000  0.000  0.000  0.000  0.000  0.000  0.000  0.000  0.000  0.000  0.000  0.000  0.000  0.000  0.000  0.000  0.000
   12  0.000  0.000  0.000  0.000  0.000  0.000  0.000  0.000  0.000  0.000  0.000  0.000  0.000  0.000  0.000  0.000  0.000
   13  0.000  0.000  0.000  0.000  0.000  0.000  0.000  0.000  0.000  0.000  0.000  0.000  0.000  0.000  0.000  0.000  0.000
   14  0.000  0.000  0.000  0.000  0.000  0.000  0.000  0.000  0.000  0.000  0.000  0.000  0.000  0.000  0.000  0.000  0.000
   15  0.002  0.000  0.000  0.000  0.000  0.000  0.000  0.000  0.000  0.000  0.000  0.000  0.000  0.000  0.000  0.000  0.002
   16  0.001  0.000  0.000  0.000  0.000  0.000  0.000  0.000  0.000  0.000  0.000  0.000  0.000  0.000  0.000  0.000  0.001
   17  0.000  0.000  0.000  0.000  0.000  0.000  0.000  0.000  0.000  0.000  0.000  0.000  0.000  0.000  0.000  0.000  0.000
   18  0.000  0.000  0.000  0.000  0.000  0.000  0.000  0.000  0.000  0.000  0.000  0.000  0.000  0.000  0.000  0.000  0.000
   19  0.000  0.000  0.000  0.000  0.000  0.000  0.000  0.000  0.000  0.000  0.000  0.000  0.000  0.000  0.000  0.000  0.000
   20  0.000  0.000  0.000  0.000  0.000  0.000  0.000  0.000  0.000  0.000  0.000  0.000  0.000  0.000  0.000  0.000  0.000
   21  0.000  0.000  0.000  0.000  0.000  0.000  0.000  0.000  0.000  0.000  0.000  0.000  0.000  0.000  0.000  0.000  0.000
   22  0.000  0.000  0.000  0.000  0.000  0.000  0.000  0.000  0.000  0.000  0.000  0.000  0.000  0.000  0.000  0.000  0.000
   23  0.000  0.000  0.000  0.000  0.000  0.000  0.000  0.000  0.000  0.000  0.000  0.000  0.000  0.000  0.000  0.000  0.000
   24  0.004  0.000  0.001  0.000  0.000  0.000  0.000  0.000  0.000  0.000  0.000  0.000  0.000  0.000  0.000  0.000  0.005
   25  0.000  0.000  0.000  0.000  0.000  0.000  0.000  0.000  0.000  0.000  0.000  0.000  0.000  0.000  0.000  0.000  0.000
   26  0.001  0.001  0.000  0.000  0.000  0.000  0.000  0.000  0.000  0.000  0.000  0.000  0.000  0.000  0.000  0.000  0.002
   27  0.000  0.000  0.000  0.000  0.000  0.000  0.000  0.000  0.000  0.000  0.000  0.000  0.000  0.000  0.000  0.000  0.001
   28  0.000  0.000  0.000  0.000  0.000  0.000  0.000  0.000  0.000  0.000  0.000  0.000  0.000  0.000  0.000  0.000  0.000
   29  0.000  0.000  0.000  0.000  0.000  0.000  0.000  0.000  0.000  0.000  0.000  0.000  0.000  0.000  0.000  0.000  0.000
   30  0.000  0.000  0.000  0.000  0.000  0.000  0.000  0.000  0.000  0.000  0.000  0.000  0.000  0.000  0.000  0.000  0.000
   31  0.000  0.001  0.000  0.000  0.000  0.000  0.000  0.000  0.000  0.000  0.000  0.000  0.000  0.000  0.000  0.000  0.001
   32  0.001  0.003  0.003  0.000  0.000  0.000  0.000  0.000  0.004  0.000  0.000  0.000  0.000  0.000  0.000  0.000  0.010
   33  0.001  0.009  0.001  0.000  0.000  0.001  0.004  0.000  0.005  0.001  0.000  0.000  0.000  0.000  0.000  0.000  0.022
   34  0.000  0.001  0.001  0.000  0.000  0.040  0.048  0.000  0.002  0.000  0.000  0.000  0.003  0.000  0.000  0.000  0.095
   35  0.000  0.000  0.001  0.000  0.000  0.001  0.014  0.000  0.007  0.000  0.000  0.000  0.000  0.000  0.000  0.000  0.024
   36  0.000  0.001  0.001  0.000  0.000  0.058  0.000  0.000  0.248  0.000  0.000  0.000  0.000  0.000  0.000  0.000  0.308
   37  0.001  0.002  0.006  0.000  0.000  0.007  0.089  0.000  0.110  0.000  0.000  0.001  0.000  0.000  0.000  0.000  0.216
   38  0.000  0.000  0.000  0.000  0.000  0.005  0.002  0.000  0.002  0.000  0.000  0.000  0.000  0.000  0.000  0.000  0.011
tot    0.019  0.019  0.014  0.000  0.000  0.113  0.158  0.000  0.379  0.001  0.000  0.001  0.003  0.000  0.001  0.000  0.708
```

In LAK, on a 12×7×2 mesh, the Fermi level is at 1.1563 eV. The settings and the last cycles are below, and then, as a sample of VASP's projections, those of the highest filled band at the first k-point. The atoms are 30 H, 3 Si, 2 Sc, 3 Ti, in that order.

```
ENCUT = 500
ISMEAR = 0
SIGMA = 0.1
METAGGA = LAK
LORBIT = 1
RWIGS = 0.6 1.11 1.45 1.45

       N       E                     dE             d eps       ncg     rms          rms(c)
DAV:  10    -0.141054430595E+03    0.67006E-04   -0.27053E-04 21720   0.115E-01    0.215E-02
DAV:  11    -0.141054400770E+03    0.29825E-04   -0.10309E-04 18488   0.747E-02
   1 F= -.14105440E+03 E0= -.14104246E+03  d E =-.238782E-01

band    47 # energy    1.07972763 # occ.  1.72102663
ion      s     py     pz     px    dxy    dyz    dz2    dxz  x2-y2  fy3x2   fxyz   fyz2    fz3   fxz2   fzx2    fx3    tot
    1  0.003  0.000  0.000  0.000  0.000  0.000  0.000  0.000  0.000  0.000  0.000  0.000  0.000  0.000  0.000  0.000  0.004
    2  0.000  0.000  0.000  0.000  0.000  0.000  0.000  0.000  0.000  0.000  0.000  0.000  0.000  0.000  0.000  0.000  0.000
    3  0.000  0.000  0.000  0.000  0.000  0.000  0.000  0.000  0.000  0.000  0.000  0.000  0.000  0.000  0.000  0.000  0.000
    4  0.000  0.000  0.000  0.000  0.000  0.000  0.000  0.000  0.000  0.000  0.000  0.000  0.000  0.000  0.000  0.000  0.000
    5  0.000  0.000  0.000  0.000  0.000  0.000  0.000  0.000  0.000  0.000  0.000  0.000  0.000  0.000  0.000  0.000  0.000
    6  0.000  0.000  0.000  0.000  0.000  0.000  0.000  0.000  0.000  0.000  0.000  0.000  0.000  0.000  0.000  0.000  0.000
    7  0.000  0.000  0.000  0.000  0.000  0.000  0.000  0.000  0.000  0.000  0.000  0.000  0.000  0.000  0.000  0.000  0.000
    8  0.000  0.000  0.000  0.000  0.000  0.000  0.000  0.000  0.000  0.000  0.000  0.000  0.000  0.000  0.000  0.000  0.000
    9  0.001  0.000  0.000  0.000  0.000  0.000  0.000  0.000  0.000  0.000  0.000  0.000  0.000  0.000  0.000  0.000  0.002
   10  0.001  0.000  0.000  0.000  0.000  0.000  0.000  0.000  0.000  0.000  0.000  0.000  0.000  0.000  0.000  0.000  0.002
   11  0.000  0.000  0.000  0.000  0.000  0.000  0.000  0.000  0.000  0.000  0.000  0.000  0.000  0.000  0.000  0.000  0.000
   12  0.000  0.000  0.000  0.000  0.000  0.000  0.000  0.000  0.000  0.000  0.000  0.000  0.000  0.000  0.000  0.000  0.000
   13  0.000  0.000  0.000  0.000  0.000  0.000  0.000  0.000  0.000  0.000  0.000  0.000  0.000  0.000  0.000  0.000  0.001
   14  0.000  0.000  0.000  0.000  0.000  0.000  0.000  0.000  0.000  0.000  0.000  0.000  0.000  0.000  0.000  0.000  0.000
   15  0.002  0.000  0.000  0.000  0.000  0.000  0.000  0.000  0.000  0.000  0.000  0.000  0.000  0.000  0.000  0.000  0.002
   16  0.001  0.000  0.000  0.000  0.000  0.000  0.000  0.000  0.000  0.000  0.000  0.000  0.000  0.000  0.000  0.000  0.001
   17  0.000  0.000  0.000  0.000  0.000  0.000  0.000  0.000  0.000  0.000  0.000  0.000  0.000  0.000  0.000  0.000  0.000
   18  0.000  0.000  0.000  0.000  0.000  0.000  0.000  0.000  0.000  0.000  0.000  0.000  0.000  0.000  0.000  0.000  0.000
   19  0.000  0.000  0.000  0.000  0.000  0.000  0.000  0.000  0.000  0.000  0.000  0.000  0.000  0.000  0.000  0.000  0.000
   20  0.000  0.000  0.000  0.000  0.000  0.000  0.000  0.000  0.000  0.000  0.000  0.000  0.000  0.000  0.000  0.000  0.000
   21  0.000  0.000  0.000  0.000  0.000  0.000  0.000  0.000  0.000  0.000  0.000  0.000  0.000  0.000  0.000  0.000  0.000
   22  0.000  0.000  0.000  0.000  0.000  0.000  0.000  0.000  0.000  0.000  0.000  0.000  0.000  0.000  0.000  0.000  0.000
   23  0.000  0.000  0.000  0.000  0.000  0.000  0.000  0.000  0.000  0.000  0.000  0.000  0.000  0.000  0.000  0.000  0.000
   24  0.004  0.000  0.001  0.000  0.000  0.000  0.000  0.000  0.000  0.000  0.000  0.000  0.000  0.000  0.000  0.000  0.006
   25  0.000  0.000  0.000  0.000  0.000  0.000  0.000  0.000  0.000  0.000  0.000  0.000  0.000  0.000  0.000  0.000  0.000
   26  0.001  0.001  0.000  0.000  0.000  0.000  0.000  0.000  0.000  0.000  0.000  0.000  0.000  0.000  0.000  0.000  0.002
   27  0.000  0.000  0.000  0.000  0.000  0.000  0.000  0.000  0.000  0.000  0.000  0.000  0.000  0.000  0.000  0.000  0.001
   28  0.000  0.000  0.000  0.000  0.000  0.000  0.000  0.000  0.000  0.000  0.000  0.000  0.000  0.000  0.000  0.000  0.000
   29  0.000  0.000  0.000  0.000  0.000  0.000  0.000  0.000  0.000  0.000  0.000  0.000  0.000  0.000  0.000  0.000  0.000
   30  0.000  0.000  0.000  0.000  0.000  0.000  0.000  0.000  0.000  0.000  0.000  0.000  0.000  0.000  0.000  0.000  0.000
   31  0.000  0.001  0.000  0.000  0.000  0.000  0.000  0.000  0.000  0.000  0.000  0.000  0.000  0.000  0.000  0.000  0.001
   32  0.001  0.002  0.003  0.000  0.000  0.000  0.000  0.000  0.004  0.000  0.000  0.000  0.000  0.000  0.000  0.000  0.010
   33  0.001  0.009  0.001  0.000  0.000  0.001  0.004  0.000  0.006  0.001  0.000  0.000  0.000  0.000  0.000  0.000  0.022
   34  0.000  0.001  0.001  0.000  0.000  0.038  0.049  0.000  0.002  0.000  0.000  0.000  0.003  0.000  0.000  0.000  0.093
   35  0.000  0.000  0.001  0.000  0.000  0.002  0.014  0.000  0.006  0.000  0.000  0.000  0.000  0.000  0.000  0.000  0.024
   36  0.000  0.001  0.001  0.000  0.000  0.055  0.000  0.000  0.245  0.000  0.000  0.000  0.000  0.000  0.000  0.000  0.303
   37  0.001  0.002  0.005  0.000  0.000  0.007  0.088  0.000  0.113  0.000  0.000  0.001  0.000  0.000  0.000  0.000  0.217
   38  0.000  0.000  0.000  0.000  0.000  0.005  0.002  0.000  0.002  0.000  0.000  0.000  0.000  0.000  0.000  0.000  0.010
tot    0.019  0.019  0.014  0.000  0.000  0.108  0.158  0.000  0.378  0.001  0.000  0.001  0.003  0.000  0.001  0.000  0.702
```

The filled states of r²SCAN, per eV and atom, summed from VASP's projections with a Gaussian of standard deviation 0.15 eV, and the two spectra in barns per eV and atom, are below. Rows with next to no filled states are left out.

| Binding energy (eV) | H s | H p | Si s | Si p | Sc p | Sc d | Ti s | Ti p | Ti d | At 1.5 keV | At 6 keV |
| --- | --- | --- | --- | --- | --- | --- | --- | --- | --- | --- | --- |
| -0.4 | 0.000 | 0.000 | 0.000 | 0.000 | 0.000 | 0.000 | 0.000 | 0.000 | 0.000 | 0.65 | 0.0047 |
| -0.2 | 0.000 | 0.000 | 0.000 | 0.001 | 0.000 | 0.001 | 0.000 | 0.000 | 0.007 | 2.21 | 0.0165 |
| 0.0 | 0.001 | 0.000 | 0.000 | 0.003 | 0.000 | 0.006 | 0.000 | 0.001 | 0.029 | 5.02 | 0.0386 |
| 0.2 | 0.001 | 0.001 | 0.000 | 0.005 | 0.000 | 0.010 | 0.000 | 0.002 | 0.052 | 8.26 | 0.0659 |
| 0.4 | 0.002 | 0.001 | 0.001 | 0.007 | 0.000 | 0.014 | 0.000 | 0.002 | 0.070 | 10.3 | 0.0849 |
| 0.6 | 0.001 | 0.001 | 0.001 | 0.006 | 0.000 | 0.012 | 0.000 | 0.003 | 0.065 | 9.99 | 0.0853 |
| 0.8 | 0.001 | 0.000 | 0.000 | 0.004 | 0.000 | 0.006 | 0.000 | 0.002 | 0.038 | 8.32 | 0.0752 |
| 1.0 | 0.001 | 0.000 | 0.000 | 0.007 | 0.000 | 0.005 | 0.000 | 0.002 | 0.028 | 7.32 | 0.0721 |
| 1.2 | 0.001 | 0.000 | 0.000 | 0.008 | 0.000 | 0.005 | 0.000 | 0.002 | 0.025 | 7.58 | 0.0805 |
| 1.4 | 0.001 | 0.000 | 0.000 | 0.010 | 0.000 | 0.005 | 0.000 | 0.004 | 0.023 | 8.79 | 0.0983 |
| 1.6 | 0.002 | 0.000 | 0.000 | 0.014 | 0.001 | 0.006 | 0.001 | 0.005 | 0.030 | 10.3 | 0.121 |
| 1.8 | 0.003 | 0.000 | 0.000 | 0.015 | 0.001 | 0.006 | 0.001 | 0.004 | 0.030 | 11.4 | 0.142 |
| 2.0 | 0.004 | 0.000 | 0.001 | 0.016 | 0.001 | 0.006 | 0.001 | 0.004 | 0.028 | 12.5 | 0.163 |
| 2.2 | 0.009 | 0.000 | 0.001 | 0.020 | 0.001 | 0.008 | 0.001 | 0.005 | 0.030 | 13.9 | 0.187 |
| 2.4 | 0.012 | 0.000 | 0.001 | 0.022 | 0.001 | 0.010 | 0.001 | 0.005 | 0.030 | 15.4 | 0.208 |
| 2.6 | 0.013 | 0.000 | 0.001 | 0.025 | 0.002 | 0.011 | 0.002 | 0.005 | 0.030 | 16.6 | 0.228 |
| 2.8 | 0.012 | 0.000 | 0.002 | 0.026 | 0.002 | 0.011 | 0.002 | 0.005 | 0.033 | 17.3 | 0.243 |
| 3.0 | 0.014 | 0.000 | 0.002 | 0.026 | 0.002 | 0.011 | 0.002 | 0.005 | 0.033 | 16.9 | 0.242 |
| 3.2 | 0.013 | 0.000 | 0.002 | 0.019 | 0.001 | 0.008 | 0.002 | 0.004 | 0.027 | 14.9 | 0.222 |
| 3.4 | 0.015 | 0.000 | 0.002 | 0.014 | 0.001 | 0.008 | 0.002 | 0.004 | 0.021 | 12.6 | 0.192 |
| 3.6 | 0.021 | 0.000 | 0.001 | 0.010 | 0.001 | 0.011 | 0.001 | 0.004 | 0.021 | 10.8 | 0.163 |
| 3.8 | 0.022 | 0.000 | 0.001 | 0.007 | 0.002 | 0.010 | 0.001 | 0.004 | 0.016 | 9.74 | 0.145 |
| 4.0 | 0.027 | 0.000 | 0.001 | 0.005 | 0.002 | 0.011 | 0.001 | 0.004 | 0.016 | 9.7 | 0.149 |
| 4.2 | 0.031 | 0.000 | 0.001 | 0.005 | 0.003 | 0.012 | 0.001 | 0.004 | 0.017 | 10.4 | 0.166 |
| 4.4 | 0.035 | 0.000 | 0.001 | 0.007 | 0.004 | 0.011 | 0.001 | 0.004 | 0.016 | 11.1 | 0.181 |
| 4.6 | 0.042 | 0.001 | 0.001 | 0.013 | 0.003 | 0.010 | 0.002 | 0.004 | 0.014 | 11.1 | 0.181 |
| 4.8 | 0.037 | 0.000 | 0.001 | 0.012 | 0.002 | 0.009 | 0.002 | 0.003 | 0.009 | 9.39 | 0.156 |
| 5.0 | 0.015 | 0.000 | 0.001 | 0.004 | 0.001 | 0.004 | 0.001 | 0.002 | 0.004 | 7.82 | 0.133 |
| 5.2 | 0.019 | 0.000 | 0.001 | 0.002 | 0.002 | 0.004 | 0.001 | 0.004 | 0.009 | 9.43 | 0.169 |
| 5.4 | 0.035 | 0.000 | 0.003 | 0.005 | 0.004 | 0.007 | 0.001 | 0.007 | 0.016 | 14 | 0.27 |
| 5.6 | 0.040 | 0.000 | 0.006 | 0.006 | 0.005 | 0.008 | 0.002 | 0.008 | 0.019 | 19 | 0.396 |
| 5.8 | 0.044 | 0.000 | 0.008 | 0.005 | 0.005 | 0.009 | 0.003 | 0.010 | 0.018 | 21.9 | 0.492 |
| 6.0 | 0.053 | 0.001 | 0.008 | 0.005 | 0.004 | 0.007 | 0.003 | 0.008 | 0.013 | 21.8 | 0.522 |
| 6.2 | 0.092 | 0.003 | 0.008 | 0.004 | 0.003 | 0.005 | 0.003 | 0.007 | 0.010 | 19.7 | 0.492 |
| 6.4 | 0.140 | 0.005 | 0.007 | 0.003 | 0.002 | 0.003 | 0.003 | 0.005 | 0.006 | 17 | 0.438 |
| 6.6 | 0.179 | 0.006 | 0.006 | 0.002 | 0.001 | 0.002 | 0.002 | 0.004 | 0.004 | 15.2 | 0.399 |
| 6.8 | 0.193 | 0.007 | 0.006 | 0.002 | 0.001 | 0.002 | 0.003 | 0.003 | 0.004 | 15 | 0.4 |
| 7.0 | 0.207 | 0.007 | 0.006 | 0.002 | 0.002 | 0.002 | 0.005 | 0.004 | 0.005 | 15.3 | 0.416 |
| 7.2 | 0.209 | 0.007 | 0.006 | 0.001 | 0.002 | 0.002 | 0.004 | 0.003 | 0.004 | 14.7 | 0.409 |
| 7.4 | 0.168 | 0.006 | 0.005 | 0.001 | 0.001 | 0.001 | 0.004 | 0.003 | 0.003 | 13.7 | 0.389 |
| 7.6 | 0.106 | 0.004 | 0.005 | 0.001 | 0.001 | 0.001 | 0.004 | 0.003 | 0.003 | 12.7 | 0.374 |
| 7.8 | 0.067 | 0.002 | 0.004 | 0.001 | 0.001 | 0.001 | 0.004 | 0.002 | 0.003 | 12.2 | 0.373 |
| 8.0 | 0.049 | 0.001 | 0.004 | 0.001 | 0.001 | 0.001 | 0.005 | 0.002 | 0.003 | 12.5 | 0.389 |
| 8.2 | 0.049 | 0.001 | 0.005 | 0.001 | 0.001 | 0.001 | 0.005 | 0.002 | 0.002 | 14 | 0.439 |
| 8.4 | 0.045 | 0.001 | 0.010 | 0.001 | 0.001 | 0.001 | 0.004 | 0.002 | 0.002 | 17.3 | 0.538 |
| 8.6 | 0.033 | 0.001 | 0.018 | 0.001 | 0.001 | 0.001 | 0.003 | 0.002 | 0.002 | 20.8 | 0.639 |
| 8.8 | 0.028 | 0.001 | 0.018 | 0.001 | 0.001 | 0.001 | 0.003 | 0.002 | 0.001 | 21.4 | 0.657 |
| 9.0 | 0.026 | 0.001 | 0.015 | 0.001 | 0.001 | 0.000 | 0.002 | 0.001 | 0.001 | 19.2 | 0.59 |
| 9.2 | 0.022 | 0.001 | 0.012 | 0.001 | 0.001 | 0.000 | 0.002 | 0.001 | 0.001 | 16.3 | 0.504 |
| 9.4 | 0.010 | 0.000 | 0.011 | 0.001 | 0.000 | 0.000 | 0.001 | 0.001 | 0.000 | 14.5 | 0.449 |
| 9.6 | 0.004 | 0.000 | 0.013 | 0.001 | 0.000 | 0.000 | 0.001 | 0.001 | 0.000 | 14.1 | 0.434 |
| 9.8 | 0.003 | 0.000 | 0.012 | 0.001 | 0.000 | 0.000 | 0.001 | 0.001 | 0.000 | 14.7 | 0.453 |
| 10.0 | 0.004 | 0.000 | 0.015 | 0.001 | 0.000 | 0.000 | 0.002 | 0.001 | 0.000 | 16 | 0.494 |
| 10.2 | 0.005 | 0.000 | 0.016 | 0.001 | 0.000 | 0.000 | 0.002 | 0.001 | 0.000 | 15.9 | 0.496 |
| 10.4 | 0.003 | 0.000 | 0.011 | 0.000 | 0.000 | 0.000 | 0.002 | 0.001 | 0.000 | 13.6 | 0.43 |
| 10.6 | 0.002 | 0.000 | 0.008 | 0.000 | 0.000 | 0.000 | 0.002 | 0.000 | 0.000 | 10.8 | 0.347 |
| 10.8 | 0.002 | 0.000 | 0.007 | 0.000 | 0.000 | 0.000 | 0.002 | 0.000 | 0.000 | 8.52 | 0.279 |
| 11.0 | 0.001 | 0.000 | 0.005 | 0.000 | 0.000 | 0.000 | 0.002 | 0.000 | 0.000 | 6.22 | 0.207 |
| 11.2 | 0.001 | 0.000 | 0.003 | 0.000 | 0.000 | 0.000 | 0.001 | 0.000 | 0.000 | 3.64 | 0.122 |
| 11.4 | 0.000 | 0.000 | 0.000 | 0.000 | 0.000 | 0.000 | 0.000 | 0.000 | 0.000 | 1.48 | 0.0497 |
| 29.0 | 0.000 | 0.000 | 0.000 | 0.000 | 0.004 | 0.000 | 0.000 | 0.000 | 0.000 | 75.4 | 0.996 |
| 29.2 | 0.000 | 0.000 | 0.000 | 0.000 | 0.082 | 0.000 | 0.000 | 0.000 | 0.000 | 268 | 3.54 |
| 29.4 | 0.000 | 0.000 | 0.000 | 0.000 | 0.461 | 0.000 | 0.000 | 0.000 | 0.000 | 547 | 7.23 |
| 29.6 | 0.001 | 0.000 | 0.000 | 0.000 | 0.679 | 0.000 | 0.000 | 0.000 | 0.000 | 642 | 8.48 |
| 29.8 | 0.000 | 0.000 | 0.000 | 0.000 | 0.262 | 0.000 | 0.000 | 0.000 | 0.000 | 434 | 5.73 |
| 30.0 | 0.000 | 0.000 | 0.000 | 0.000 | 0.028 | 0.000 | 0.000 | 0.000 | 0.000 | 169 | 2.23 |
| 30.2 | 0.000 | 0.000 | 0.000 | 0.000 | 0.001 | 0.000 | 0.000 | 0.000 | 0.000 | 38.1 | 0.503 |
| 33.6 | 0.000 | 0.000 | 0.000 | 0.000 | 0.000 | 0.000 | 0.000 | 0.009 | 0.000 | 28.6 | 0.407 |
| 33.8 | 0.000 | 0.000 | 0.000 | 0.000 | 0.000 | 0.000 | 0.000 | 0.110 | 0.000 | 78 | 1.11 |
| 34.0 | 0.000 | 0.000 | 0.000 | 0.000 | 0.000 | 0.000 | 0.000 | 0.332 | 0.000 | 120 | 1.71 |

The peaks at 1.5 keV are below. A peak's place in LAK is the energy that has the same share of the electrons above it.

| Phase | Binding energy (eV) | In LAK (eV) | Height (b/eV per atom) | Made of |
| --- | --- | --- | --- | --- |
| S52 | 0.5 ± <0.1 | 0.5 | 10.4 | Ti d 55%, Si p 15%, Ti p 12% |
| S52 | 2.8 ± 0.1 | 2.9 | 17.3 | Si p 37%, Ti d 18%, Ti p 16% |
| S52 | 4.5 ± 0.2 | 4.7 | 11.3 | Si p 21%, Ti p 20%, Sc p 17%, Ti d 12%, Ti s 10% |
| S52 | 5.9 ± 0.2 | 6.1 | 22.2 | Si s 33%, Ti p 22%, Sc p 12% |
| S52 | 8.7 ± 0.2 | 8.9 | 21.5 | Si s 72%, Ti s 11% |
| S52 | 10.1 ± 0.3 | 10.4 | 16.2 | Si s 82% |
| S52 | 29.6 ± 0.5 | 30.1 | 642 | Sc p 100% |

### H2, a competing phase

In r²SCAN, on a 8×8×6 mesh, the highest filled level is at -8.9131 eV. The settings and the last cycles are below, and then, as a sample of VASP's projections, those of the highest filled band at the first k-point. The atoms are 4 H, in that order.

```
ENCUT = 500
ISMEAR = 0
SIGMA = 0.03
METAGGA = R2SCAN
LORBIT = 1
RWIGS = 0.6

       N       E                     dE             d eps       ncg     rms          rms(c)
DAV:   4    -0.137832353846E+02    0.96618E-06   -0.29252E-06  5079   0.148E-02    0.222E-03
DAV:   5    -0.137832340456E+02    0.13390E-05   -0.73772E-07  3707   0.659E-03
   1 F= -.13783234E+02 E0= -.13783234E+02  d E =-.220361E-19

band     2 # energy   -8.95837539 # occ.  2.00000000
ion      s     py     pz     px    dxy    dyz    dz2    dxz  x2-y2    tot
    1  0.152  0.001  0.003  0.002  0.000  0.000  0.000  0.000  0.000  0.159
    2  0.152  0.001  0.003  0.002  0.000  0.000  0.000  0.000  0.000  0.159
    3  0.152  0.001  0.003  0.002  0.000  0.000  0.000  0.000  0.000  0.159
    4  0.152  0.001  0.003  0.002  0.000  0.000  0.000  0.000  0.000  0.159
tot    0.608  0.005  0.014  0.006  0.001  0.001  0.000  0.001  0.000  0.636
```

In LAK, on a 8×8×6 mesh, the highest filled level is at -9.0141 eV. The settings and the last cycles are below, and then, as a sample of VASP's projections, those of the highest filled band at the first k-point. The atoms are 4 H, in that order.

```
ENCUT = 500
ISMEAR = 0
SIGMA = 0.03
METAGGA = LAK
LORBIT = 1
RWIGS = 0.6

       N       E                     dE             d eps       ncg     rms          rms(c)
DAV:   5    -0.139256666020E+02   -0.22934E-04   -0.70133E-06  3746   0.219E-02    0.931E-04
DAV:   6    -0.139256672088E+02   -0.60681E-06   -0.24879E-07  2854   0.323E-03
   1 F= -.13925667E+02 E0= -.13925667E+02  d E =-.437851E-11

band     2 # energy   -9.06073425 # occ.  2.00000000
ion      s     py     pz     px    dxy    dyz    dz2    dxz  x2-y2    tot
    1  0.152  0.001  0.003  0.002  0.000  0.000  0.000  0.000  0.000  0.159
    2  0.152  0.001  0.003  0.002  0.000  0.000  0.000  0.000  0.000  0.159
    3  0.152  0.001  0.003  0.002  0.000  0.000  0.000  0.000  0.000  0.159
    4  0.152  0.001  0.003  0.002  0.000  0.000  0.000  0.000  0.000  0.159
tot    0.607  0.005  0.014  0.006  0.001  0.001  0.000  0.001  0.000  0.636
```

The filled states of r²SCAN, per eV and atom, summed from VASP's projections with a Gaussian of standard deviation 0.15 eV, and the two spectra in barns per eV and atom, are below. Rows with next to no filled states are left out.

| Binding energy (eV) | H s | H p | At 1.5 keV | At 6 keV |
| --- | --- | --- | --- | --- |
| -0.4 | 0.002 | 0.000 | 0.223 | 0.00199 |
| -0.2 | 0.041 | 0.002 | 0.889 | 0.00796 |
| 0.0 | 0.274 | 0.011 | 2.17 | 0.0194 |
| 0.2 | 0.574 | 0.023 | 3.43 | 0.0307 |
| 0.4 | 0.591 | 0.023 | 3.79 | 0.0339 |
| 0.6 | 0.449 | 0.017 | 3.2 | 0.0287 |
| 0.8 | 0.274 | 0.010 | 2.31 | 0.0207 |
| 1.0 | 0.203 | 0.007 | 1.6 | 0.0144 |
| 1.2 | 0.142 | 0.005 | 1.14 | 0.0102 |
| 1.4 | 0.105 | 0.004 | 0.832 | 0.00745 |
| 1.6 | 0.084 | 0.003 | 0.605 | 0.00541 |
| 1.8 | 0.051 | 0.002 | 0.401 | 0.00359 |
| 2.0 | 0.027 | 0.001 | 0.221 | 0.00198 |
| 2.2 | 0.006 | 0.000 | 0.0909 | 0.000814 |

The peaks at 1.5 keV are below. A peak's place in LAK is the energy that has the same share of the electrons above it.

| Phase | Binding energy (eV) | In LAK (eV) | Height (b/eV per atom) | Made of |
| --- | --- | --- | --- | --- |
| H2 | 0.4 ± <0.1 | 0.4 | 3.79 | H s 100% |

### ScH3, a competing phase

In r²SCAN, on a 8×8×6 mesh, the Fermi level is at 5.7238 eV. The settings and the last cycles are below, and then, as a sample of VASP's projections, those of the highest filled band at the first k-point. The atoms are 18 H, 6 Sc, in that order.

```
ENCUT = 500
ISMEAR = 0
SIGMA = 0.1
METAGGA = R2SCAN
LORBIT = 1
RWIGS = 0.6 1.45

       N       E                     dE             d eps       ncg     rms          rms(c)
DAV:   6    -0.159618385233E+03    0.97819E-04   -0.38037E-04  8688   0.205E-01    0.971E-03
DAV:   7    -0.159618383847E+03    0.13865E-05   -0.18415E-05  5440   0.565E-02
   1 F= -.15961838E+03 E0= -.15961619E+03  d E =-.438500E-02

band    42 # energy    5.36109853 # occ.  1.99999971
ion      s     py     pz     px    dxy    dyz    dz2    dxz  x2-y2  fy3x2   fxyz   fyz2    fz3   fxz2   fzx2    fx3    tot
    1  0.000  0.000  0.000  0.001  0.000  0.000  0.000  0.000  0.000  0.000  0.000  0.000  0.000  0.000  0.000  0.000  0.001
    2  0.000  0.001  0.000  0.000  0.000  0.000  0.000  0.000  0.000  0.000  0.000  0.000  0.000  0.000  0.000  0.000  0.001
    3  0.000  0.000  0.000  0.001  0.000  0.000  0.000  0.000  0.000  0.000  0.000  0.000  0.000  0.000  0.000  0.000  0.001
    4  0.000  0.000  0.000  0.001  0.000  0.000  0.000  0.000  0.000  0.000  0.000  0.000  0.000  0.000  0.000  0.000  0.001
    5  0.000  0.001  0.000  0.000  0.000  0.000  0.000  0.000  0.000  0.000  0.000  0.000  0.000  0.000  0.000  0.000  0.001
    6  0.000  0.000  0.000  0.001  0.000  0.000  0.000  0.000  0.000  0.000  0.000  0.000  0.000  0.000  0.000  0.000  0.001
    7  0.000  0.000  0.000  0.001  0.000  0.000  0.000  0.000  0.000  0.000  0.000  0.000  0.000  0.000  0.000  0.000  0.001
    8  0.000  0.001  0.000  0.000  0.000  0.000  0.000  0.000  0.000  0.000  0.000  0.000  0.000  0.000  0.000  0.000  0.001
    9  0.000  0.000  0.000  0.001  0.000  0.000  0.000  0.000  0.000  0.000  0.000  0.000  0.000  0.000  0.000  0.000  0.001
   10  0.000  0.000  0.000  0.001  0.000  0.000  0.000  0.000  0.000  0.000  0.000  0.000  0.000  0.000  0.000  0.000  0.001
   11  0.000  0.001  0.000  0.000  0.000  0.000  0.000  0.000  0.000  0.000  0.000  0.000  0.000  0.000  0.000  0.000  0.001
   12  0.000  0.000  0.000  0.001  0.000  0.000  0.000  0.000  0.000  0.000  0.000  0.000  0.000  0.000  0.000  0.000  0.001
   13  0.000  0.000  0.000  0.000  0.000  0.000  0.000  0.000  0.000  0.000  0.000  0.000  0.000  0.000  0.000  0.000  0.000
   14  0.000  0.000  0.000  0.000  0.000  0.000  0.000  0.000  0.000  0.000  0.000  0.000  0.000  0.000  0.000  0.000  0.000
   15  0.001  0.000  0.002  0.000  0.000  0.000  0.000  0.000  0.000  0.000  0.000  0.000  0.000  0.000  0.000  0.000  0.002
   16  0.001  0.000  0.002  0.000  0.000  0.000  0.000  0.000  0.000  0.000  0.000  0.000  0.000  0.000  0.000  0.000  0.002
   17  0.001  0.000  0.002  0.000  0.000  0.000  0.000  0.000  0.000  0.000  0.000  0.000  0.000  0.000  0.000  0.000  0.002
   18  0.001  0.000  0.002  0.000  0.000  0.000  0.000  0.000  0.000  0.000  0.000  0.000  0.000  0.000  0.000  0.000  0.002
   19  0.000  0.000  0.000  0.001  0.001  0.021  0.000  0.064  0.004  0.000  0.000  0.000  0.000  0.000  0.000  0.000  0.092
   20  0.000  0.001  0.000  0.000  0.005  0.085  0.000  0.000  0.000  0.000  0.000  0.000  0.000  0.000  0.000  0.000  0.092
   21  0.000  0.000  0.000  0.001  0.001  0.021  0.000  0.064  0.004  0.000  0.000  0.000  0.000  0.000  0.000  0.000  0.092
   22  0.000  0.000  0.000  0.001  0.001  0.021  0.000  0.064  0.004  0.000  0.000  0.000  0.000  0.000  0.000  0.000  0.092
   23  0.000  0.001  0.000  0.000  0.005  0.085  0.000  0.000  0.000  0.000  0.000  0.000  0.000  0.000  0.000  0.000  0.092
   24  0.000  0.000  0.000  0.001  0.001  0.021  0.000  0.064  0.004  0.000  0.000  0.000  0.000  0.000  0.000  0.000  0.092
tot    0.002  0.009  0.006  0.009  0.016  0.255  0.000  0.255  0.016  0.000  0.001  0.000  0.000  0.000  0.001  0.000  0.574
```

In LAK, on a 8×8×6 mesh, the Fermi level is at 5.9453 eV. The settings and the last cycles are below, and then, as a sample of VASP's projections, those of the highest filled band at the first k-point. The atoms are 18 H, 6 Sc, in that order.

```
ENCUT = 500
ISMEAR = 0
SIGMA = 0.1
METAGGA = LAK
LORBIT = 1
RWIGS = 0.6 1.45

       N       E                     dE             d eps       ncg     rms          rms(c)
DAV:   7    -0.978745740092E+02   -0.13709E-04   -0.24886E-04  7480   0.106E-01    0.192E-02
DAV:   8    -0.978745664507E+02    0.75585E-05   -0.14411E-05  5440   0.783E-02
   1 F= -.97874566E+02 E0= -.97873678E+02  d E =-.177766E-02

band    42 # energy    5.67906455 # occ.  1.99983328
ion      s     py     pz     px    dxy    dyz    dz2    dxz  x2-y2  fy3x2   fxyz   fyz2    fz3   fxz2   fzx2    fx3    tot
    1  0.000  0.000  0.000  0.001  0.000  0.000  0.000  0.000  0.000  0.000  0.000  0.000  0.000  0.000  0.000  0.000  0.001
    2  0.000  0.001  0.000  0.000  0.000  0.000  0.000  0.000  0.000  0.000  0.000  0.000  0.000  0.000  0.000  0.000  0.001
    3  0.000  0.000  0.000  0.001  0.000  0.000  0.000  0.000  0.000  0.000  0.000  0.000  0.000  0.000  0.000  0.000  0.001
    4  0.000  0.000  0.000  0.001  0.000  0.000  0.000  0.000  0.000  0.000  0.000  0.000  0.000  0.000  0.000  0.000  0.001
    5  0.000  0.001  0.000  0.000  0.000  0.000  0.000  0.000  0.000  0.000  0.000  0.000  0.000  0.000  0.000  0.000  0.001
    6  0.000  0.000  0.000  0.001  0.000  0.000  0.000  0.000  0.000  0.000  0.000  0.000  0.000  0.000  0.000  0.000  0.001
    7  0.000  0.000  0.000  0.001  0.000  0.000  0.000  0.000  0.000  0.000  0.000  0.000  0.000  0.000  0.000  0.000  0.001
    8  0.000  0.001  0.000  0.000  0.000  0.000  0.000  0.000  0.000  0.000  0.000  0.000  0.000  0.000  0.000  0.000  0.001
    9  0.000  0.000  0.000  0.001  0.000  0.000  0.000  0.000  0.000  0.000  0.000  0.000  0.000  0.000  0.000  0.000  0.001
   10  0.000  0.000  0.000  0.001  0.000  0.000  0.000  0.000  0.000  0.000  0.000  0.000  0.000  0.000  0.000  0.000  0.001
   11  0.000  0.001  0.000  0.000  0.000  0.000  0.000  0.000  0.000  0.000  0.000  0.000  0.000  0.000  0.000  0.000  0.001
   12  0.000  0.000  0.000  0.001  0.000  0.000  0.000  0.000  0.000  0.000  0.000  0.000  0.000  0.000  0.000  0.000  0.001
   13  0.000  0.000  0.000  0.000  0.000  0.000  0.000  0.000  0.000  0.000  0.000  0.000  0.000  0.000  0.000  0.000  0.000
   14  0.000  0.000  0.000  0.000  0.000  0.000  0.000  0.000  0.000  0.000  0.000  0.000  0.000  0.000  0.000  0.000  0.000
   15  0.001  0.000  0.002  0.000  0.000  0.000  0.000  0.000  0.000  0.000  0.000  0.000  0.000  0.000  0.000  0.000  0.002
   16  0.001  0.000  0.002  0.000  0.000  0.000  0.000  0.000  0.000  0.000  0.000  0.000  0.000  0.000  0.000  0.000  0.002
   17  0.001  0.000  0.002  0.000  0.000  0.000  0.000  0.000  0.000  0.000  0.000  0.000  0.000  0.000  0.000  0.000  0.002
   18  0.001  0.000  0.002  0.000  0.000  0.000  0.000  0.000  0.000  0.000  0.000  0.000  0.000  0.000  0.000  0.000  0.002
   19 -0.000  0.000  0.000  0.001  0.001  0.022  0.000  0.065  0.004  0.000  0.000  0.000  0.000  0.000  0.000  0.000  0.093
   20 -0.000  0.001  0.000  0.000  0.005  0.087  0.000  0.000  0.000  0.000  0.000  0.000  0.000  0.000  0.000  0.000  0.093
   21  0.000  0.000  0.000  0.001  0.001  0.022  0.000  0.065  0.004  0.000  0.000  0.000  0.000  0.000  0.000  0.000  0.093
   22  0.000  0.000  0.000  0.001  0.001  0.022  0.000  0.065  0.004  0.000  0.000  0.000  0.000  0.000  0.000  0.000  0.093
   23  0.000  0.001  0.000  0.000  0.005  0.087  0.000  0.000  0.000  0.000  0.000  0.000  0.000  0.000  0.000  0.000  0.093
   24  0.000  0.000  0.000  0.001  0.001  0.022  0.000  0.065  0.004  0.000  0.000  0.000  0.000  0.000  0.000  0.000  0.093
tot    0.002  0.009  0.006  0.009  0.015  0.260  0.000  0.260  0.015  0.000  0.001  0.000  0.000  0.000  0.001  0.000  0.581
```

The filled states of r²SCAN, per eV and atom, summed from VASP's projections with a Gaussian of standard deviation 0.15 eV, and the two spectra in barns per eV and atom, are below. Rows with next to no filled states are left out.

| Binding energy (eV) | H s | Sc s | Sc p | Sc d | Sc f | At 1.5 keV | At 6 keV |
| --- | --- | --- | --- | --- | --- | --- | --- |
| -0.2 | 0.001 | 0.000 | 0.000 | 0.002 | 0.000 | 0.173 | 0.000771 |
| 0.0 | 0.003 | 0.000 | 0.000 | 0.005 | 0.000 | 0.316 | 0.00141 |
| 0.2 | 0.003 | 0.000 | 0.000 | 0.006 | 0.000 | 0.396 | 0.00177 |
| 0.4 | 0.004 | 0.000 | 0.000 | 0.005 | 0.001 | 0.443 | 0.00205 |
| 0.6 | 0.007 | 0.000 | 0.000 | 0.007 | 0.001 | 0.52 | 0.00253 |
| 0.8 | 0.007 | 0.000 | 0.000 | 0.008 | 0.001 | 0.614 | 0.00311 |
| 1.0 | 0.007 | 0.000 | 0.000 | 0.008 | 0.001 | 0.779 | 0.00419 |
| 1.2 | 0.012 | 0.000 | 0.000 | 0.014 | 0.002 | 1.08 | 0.00639 |
| 1.4 | 0.015 | 0.000 | 0.000 | 0.017 | 0.002 | 1.45 | 0.00979 |
| 1.6 | 0.018 | 0.000 | 0.000 | 0.022 | 0.002 | 1.85 | 0.014 |
| 1.8 | 0.022 | 0.000 | 0.001 | 0.026 | 0.002 | 2.22 | 0.0183 |
| 2.0 | 0.023 | 0.000 | 0.001 | 0.026 | 0.002 | 2.62 | 0.0232 |
| 2.2 | 0.030 | 0.000 | 0.001 | 0.033 | 0.003 | 3.1 | 0.029 |
| 2.4 | 0.031 | 0.000 | 0.001 | 0.035 | 0.003 | 3.65 | 0.0353 |
| 2.6 | 0.034 | 0.001 | 0.002 | 0.039 | 0.003 | 4.42 | 0.0445 |
| 2.8 | 0.045 | 0.001 | 0.002 | 0.049 | 0.003 | 5.62 | 0.0588 |
| 3.0 | 0.054 | 0.001 | 0.004 | 0.058 | 0.004 | 7.23 | 0.0787 |
| 3.2 | 0.069 | 0.001 | 0.005 | 0.073 | 0.004 | 9.29 | 0.105 |
| 3.4 | 0.076 | 0.002 | 0.007 | 0.080 | 0.004 | 12.3 | 0.145 |
| 3.6 | 0.103 | 0.002 | 0.012 | 0.102 | 0.005 | 16.7 | 0.205 |
| 3.8 | 0.138 | 0.003 | 0.022 | 0.123 | 0.006 | 20.7 | 0.263 |
| 4.0 | 0.128 | 0.003 | 0.022 | 0.108 | 0.005 | 21.5 | 0.28 |
| 4.2 | 0.101 | 0.002 | 0.019 | 0.084 | 0.003 | 19.8 | 0.261 |
| 4.4 | 0.088 | 0.002 | 0.019 | 0.070 | 0.002 | 18.2 | 0.244 |
| 4.6 | 0.078 | 0.002 | 0.019 | 0.058 | 0.002 | 17.9 | 0.249 |
| 4.8 | 0.082 | 0.003 | 0.022 | 0.057 | 0.002 | 18.3 | 0.268 |
| 5.0 | 0.077 | 0.003 | 0.021 | 0.053 | 0.001 | 18.2 | 0.279 |
| 5.2 | 0.059 | 0.003 | 0.019 | 0.033 | 0.001 | 18 | 0.283 |
| 5.4 | 0.066 | 0.002 | 0.026 | 0.025 | 0.001 | 18.8 | 0.303 |
| 5.6 | 0.068 | 0.004 | 0.028 | 0.022 | 0.001 | 19.1 | 0.329 |
| 5.8 | 0.052 | 0.005 | 0.020 | 0.017 | 0.001 | 17.5 | 0.34 |
| 6.0 | 0.040 | 0.006 | 0.014 | 0.013 | 0.000 | 15.9 | 0.354 |
| 6.2 | 0.043 | 0.009 | 0.014 | 0.013 | 0.000 | 15.5 | 0.387 |
| 6.4 | 0.038 | 0.009 | 0.011 | 0.011 | 0.000 | 15.9 | 0.424 |
| 6.6 | 0.041 | 0.011 | 0.012 | 0.011 | 0.000 | 16.3 | 0.458 |
| 6.8 | 0.038 | 0.012 | 0.011 | 0.009 | 0.000 | 16.2 | 0.471 |
| 7.0 | 0.032 | 0.011 | 0.009 | 0.007 | 0.000 | 15.4 | 0.465 |
| 7.2 | 0.031 | 0.012 | 0.009 | 0.006 | 0.000 | 14.9 | 0.464 |
| 7.4 | 0.030 | 0.012 | 0.008 | 0.005 | 0.000 | 14.3 | 0.456 |
| 7.6 | 0.025 | 0.011 | 0.006 | 0.003 | 0.000 | 13.3 | 0.433 |
| 7.8 | 0.022 | 0.011 | 0.006 | 0.002 | 0.000 | 12.3 | 0.409 |
| 8.0 | 0.020 | 0.010 | 0.005 | 0.002 | 0.000 | 11.5 | 0.392 |
| 8.2 | 0.019 | 0.010 | 0.004 | 0.001 | 0.000 | 10.8 | 0.377 |
| 8.4 | 0.017 | 0.010 | 0.004 | 0.001 | 0.000 | 9.92 | 0.353 |
| 8.6 | 0.014 | 0.008 | 0.003 | 0.001 | 0.000 | 9.09 | 0.33 |
| 8.8 | 0.015 | 0.010 | 0.003 | 0.000 | 0.000 | 8.44 | 0.313 |
| 9.0 | 0.012 | 0.008 | 0.002 | 0.000 | 0.000 | 7.59 | 0.287 |
| 9.2 | 0.010 | 0.007 | 0.001 | 0.000 | 0.000 | 6.65 | 0.257 |
| 9.4 | 0.009 | 0.007 | 0.001 | 0.000 | 0.000 | 5.73 | 0.225 |
| 9.6 | 0.007 | 0.006 | 0.001 | 0.000 | 0.000 | 4.64 | 0.185 |
| 9.8 | 0.005 | 0.004 | 0.000 | 0.000 | 0.000 | 3.34 | 0.135 |
| 10.0 | 0.003 | 0.002 | 0.000 | 0.000 | 0.000 | 1.96 | 0.0802 |
| 10.2 | 0.001 | 0.001 | 0.000 | 0.000 | 0.000 | 0.837 | 0.0346 |
| 28.8 | 0.000 | 0.000 | 0.006 | 0.000 | 0.000 | 263 | 3.47 |
| 29.0 | 0.000 | 0.000 | 0.233 | 0.000 | 0.000 | 1040 | 13.8 |
| 29.2 | 0.001 | 0.000 | 1.776 | 0.000 | 0.000 | 2360 | 31.2 |
| 29.4 | 0.004 | 0.000 | 3.254 | 0.000 | 0.000 | 3070 | 40.6 |
| 29.6 | 0.003 | 0.000 | 1.684 | 0.000 | 0.000 | 2320 | 30.6 |
| 29.8 | 0.001 | 0.000 | 0.242 | 0.000 | 0.000 | 1020 | 13.4 |
| 30.0 | 0.000 | 0.000 | 0.008 | 0.000 | 0.000 | 259 | 3.42 |

The peaks at 1.5 keV are below. A peak's place in LAK is the energy that has the same share of the electrons above it.

| Phase | Binding energy (eV) | In LAK (eV) | Height (b/eV per atom) | Made of |
| --- | --- | --- | --- | --- |
| ScH3 | 3.9 ± 0.1 | 4.0 | 21.6 | Sc p 55%, Sc d 31% |
| ScH3 | 29.4 ± 0.5 | 29.9 | 3070 | Sc p 100% |

### TiSi2, a competing phase

In r²SCAN, on a 11×11×6 mesh, the Fermi level is at 10.6640 eV. The settings and the last cycles are below, and then, as a sample of VASP's projections, those of the highest filled band at the first k-point. The atoms are 4 Si, 2 Ti, in that order.

```
ENCUT = 500
ISMEAR = 0
SIGMA = 0.1
METAGGA = R2SCAN
LORBIT = 1
RWIGS = 1.11 1.45

       N       E                     dE             d eps       ncg     rms          rms(c)
DAV:   7    -0.686784172814E+02   -0.41190E-06   -0.15423E-04 18336   0.191E-01    0.194E-02
DAV:   8    -0.686784147633E+02    0.25181E-05   -0.28959E-05 11256   0.795E-02
   1 F= -.68678415E+02 E0= -.68674540E+02  d E =-.774980E-02

band    19 # energy    8.45746974 # occ.  2.00000000
ion      s     py     pz     px    dxy    dyz    dz2    dxz  x2-y2  fy3x2   fxyz   fyz2    fz3   fxz2   fzx2    fx3    tot
    1  0.043  0.001  0.000  0.000  0.000  0.000  0.001  0.000  0.003  0.000  0.000  0.000  0.000  0.000  0.000  0.000  0.048
    2  0.043  0.001  0.000  0.000  0.000  0.000  0.001  0.000  0.003  0.000  0.000  0.000  0.000  0.000  0.000  0.000  0.048
    3  0.019  0.072  0.000  0.000  0.000  0.000  0.003  0.000  0.004  0.001  0.000  0.000  0.000  0.000  0.000  0.000  0.099
    4  0.019  0.072  0.000  0.000  0.000  0.000  0.003  0.000  0.004  0.001  0.000  0.000  0.000  0.000  0.000  0.000  0.099
    5  0.006  0.028  0.000  0.000  0.000  0.000  0.005  0.000  0.116  0.000  0.000  0.003  0.000  0.000  0.000  0.000  0.160
    6  0.006  0.028  0.000  0.000  0.000  0.000  0.005  0.000  0.116  0.000  0.000  0.003  0.000  0.000  0.000  0.000  0.160
tot    0.135  0.202  0.000  0.000  0.000  0.000  0.019  0.000  0.248  0.002  0.000  0.007  0.000  0.000  0.000  0.000  0.613
```

In LAK, on a 11×11×6 mesh, the Fermi level is at 10.8339 eV. The settings and the last cycles are below, and then, as a sample of VASP's projections, those of the highest filled band at the first k-point. The atoms are 4 Si, 2 Ti, in that order.

```
ENCUT = 500
ISMEAR = 0
SIGMA = 0.1
METAGGA = LAK
LORBIT = 1
RWIGS = 1.11 1.45

       N       E                     dE             d eps       ncg     rms          rms(c)
DAV:   7    -0.269071326266E+02    0.38689E-05   -0.23844E-04 18760   0.207E-01    0.240E-02
DAV:   8    -0.269071377962E+02   -0.51697E-05   -0.24280E-05 11088   0.636E-02
   1 F= -.26907138E+02 E0= -.26903370E+02  d E =-.753563E-02

band    19 # energy    8.56540456 # occ.  2.00000000
ion      s     py     pz     px    dxy    dyz    dz2    dxz  x2-y2  fy3x2   fxyz   fyz2    fz3   fxz2   fzx2    fx3    tot
    1  0.041  0.001  0.000  0.000  0.000  0.000  0.002  0.000  0.003  0.000  0.000  0.000  0.000  0.000  0.000  0.000  0.047
    2  0.041  0.001  0.000  0.000  0.000  0.000  0.002  0.000  0.003  0.000  0.000  0.000  0.000  0.000  0.000  0.000  0.047
    3  0.018  0.071  0.000  0.000  0.000  0.000  0.003  0.000  0.004  0.001  0.000  0.000  0.000  0.000  0.000  0.000  0.098
    4  0.018  0.071  0.000  0.000  0.000  0.000  0.003  0.000  0.004  0.001  0.000  0.000  0.000  0.000  0.000  0.000  0.098
    5  0.005  0.029  0.000  0.000  0.000  0.000  0.004  0.000  0.117  0.000  0.000  0.003  0.000  0.000  0.000  0.000  0.158
    6  0.005  0.029  0.000  0.000  0.000  0.000  0.004  0.000  0.117  0.000  0.000  0.003  0.000  0.000  0.000  0.000  0.158
tot    0.130  0.201  0.000  0.000  0.000  0.000  0.017  0.000  0.249  0.002  0.000  0.007  0.000  0.000  0.000  0.000  0.607
```

The filled states of r²SCAN, per eV and atom, summed from VASP's projections with a Gaussian of standard deviation 0.15 eV, and the two spectra in barns per eV and atom, are below. Rows with next to no filled states are left out.

| Binding energy (eV) | Si s | Si p | Si d | Ti s | Ti p | Ti d | At 1.5 keV | At 6 keV |
| --- | --- | --- | --- | --- | --- | --- | --- | --- |
| -0.4 | 0.000 | 0.000 | 0.000 | 0.000 | 0.000 | 0.001 | 1.64 | 0.0153 |
| -0.2 | 0.000 | 0.003 | 0.001 | 0.000 | 0.000 | 0.017 | 5.53 | 0.0513 |
| 0.0 | 0.002 | 0.012 | 0.004 | 0.000 | 0.001 | 0.073 | 11.9 | 0.109 |
| 0.2 | 0.002 | 0.021 | 0.007 | 0.001 | 0.001 | 0.121 | 17.8 | 0.159 |
| 0.4 | 0.002 | 0.023 | 0.008 | 0.001 | 0.001 | 0.121 | 21.3 | 0.188 |
| 0.6 | 0.002 | 0.026 | 0.008 | 0.001 | 0.001 | 0.128 | 24.6 | 0.222 |
| 0.8 | 0.004 | 0.035 | 0.010 | 0.001 | 0.002 | 0.160 | 29.2 | 0.277 |
| 1.0 | 0.005 | 0.042 | 0.011 | 0.001 | 0.002 | 0.168 | 34.5 | 0.35 |
| 1.2 | 0.007 | 0.050 | 0.012 | 0.001 | 0.004 | 0.176 | 40.8 | 0.443 |
| 1.4 | 0.009 | 0.063 | 0.014 | 0.002 | 0.006 | 0.203 | 48.2 | 0.549 |
| 1.6 | 0.012 | 0.074 | 0.015 | 0.002 | 0.008 | 0.220 | 54.4 | 0.632 |
| 1.8 | 0.011 | 0.079 | 0.015 | 0.002 | 0.008 | 0.226 | 57.4 | 0.657 |
| 2.0 | 0.009 | 0.083 | 0.014 | 0.002 | 0.010 | 0.214 | 59.2 | 0.66 |
| 2.2 | 0.008 | 0.095 | 0.013 | 0.002 | 0.013 | 0.211 | 63.1 | 0.7 |
| 2.4 | 0.009 | 0.110 | 0.014 | 0.002 | 0.017 | 0.217 | 69.5 | 0.793 |
| 2.6 | 0.011 | 0.126 | 0.016 | 0.003 | 0.021 | 0.221 | 75.3 | 0.898 |
| 2.8 | 0.012 | 0.128 | 0.015 | 0.004 | 0.025 | 0.191 | 77.8 | 0.973 |
| 3.0 | 0.011 | 0.124 | 0.012 | 0.004 | 0.027 | 0.146 | 79.1 | 1.05 |
| 3.2 | 0.015 | 0.140 | 0.012 | 0.005 | 0.032 | 0.138 | 81 | 1.14 |
| 3.4 | 0.016 | 0.129 | 0.011 | 0.005 | 0.032 | 0.116 | 80.4 | 1.19 |
| 3.6 | 0.016 | 0.115 | 0.009 | 0.005 | 0.030 | 0.091 | 78.2 | 1.21 |
| 3.8 | 0.016 | 0.123 | 0.009 | 0.008 | 0.032 | 0.082 | 77.5 | 1.26 |
| 4.0 | 0.018 | 0.117 | 0.008 | 0.010 | 0.033 | 0.070 | 76 | 1.32 |
| 4.2 | 0.018 | 0.093 | 0.007 | 0.010 | 0.026 | 0.052 | 73 | 1.36 |
| 4.4 | 0.023 | 0.092 | 0.007 | 0.012 | 0.024 | 0.050 | 70.5 | 1.4 |
| 4.6 | 0.023 | 0.085 | 0.006 | 0.013 | 0.022 | 0.044 | 65.9 | 1.37 |
| 4.8 | 0.018 | 0.065 | 0.004 | 0.012 | 0.015 | 0.033 | 59.4 | 1.29 |
| 5.0 | 0.017 | 0.062 | 0.004 | 0.013 | 0.012 | 0.030 | 57.8 | 1.3 |
| 5.2 | 0.023 | 0.075 | 0.005 | 0.018 | 0.015 | 0.033 | 61.7 | 1.43 |
| 5.4 | 0.026 | 0.072 | 0.004 | 0.017 | 0.016 | 0.030 | 64.4 | 1.53 |
| 5.6 | 0.026 | 0.058 | 0.003 | 0.015 | 0.013 | 0.024 | 65 | 1.59 |
| 5.8 | 0.033 | 0.061 | 0.003 | 0.016 | 0.013 | 0.025 | 65.6 | 1.63 |
| 6.0 | 0.035 | 0.063 | 0.003 | 0.014 | 0.011 | 0.026 | 61.4 | 1.53 |
| 6.2 | 0.023 | 0.053 | 0.002 | 0.011 | 0.008 | 0.019 | 50 | 1.24 |
| 6.4 | 0.012 | 0.031 | 0.001 | 0.007 | 0.004 | 0.010 | 41.5 | 1.06 |
| 6.6 | 0.020 | 0.028 | 0.001 | 0.010 | 0.005 | 0.011 | 48.8 | 1.32 |
| 6.8 | 0.053 | 0.039 | 0.003 | 0.015 | 0.008 | 0.021 | 65.9 | 1.84 |
| 7.0 | 0.065 | 0.034 | 0.003 | 0.013 | 0.008 | 0.021 | 72.6 | 2.05 |
| 7.2 | 0.048 | 0.021 | 0.002 | 0.008 | 0.006 | 0.014 | 65 | 1.84 |
| 7.4 | 0.042 | 0.015 | 0.002 | 0.003 | 0.005 | 0.011 | 58 | 1.63 |
| 7.6 | 0.050 | 0.014 | 0.002 | 0.003 | 0.006 | 0.013 | 60.1 | 1.69 |
| 7.8 | 0.061 | 0.018 | 0.002 | 0.004 | 0.007 | 0.016 | 66.7 | 1.88 |
| 8.0 | 0.063 | 0.018 | 0.002 | 0.004 | 0.007 | 0.015 | 71.2 | 2.01 |
| 8.2 | 0.062 | 0.019 | 0.002 | 0.004 | 0.008 | 0.014 | 73.6 | 2.08 |
| 8.4 | 0.067 | 0.022 | 0.002 | 0.006 | 0.008 | 0.014 | 74.2 | 2.1 |
| 8.6 | 0.061 | 0.022 | 0.002 | 0.007 | 0.007 | 0.012 | 70.8 | 2.01 |
| 8.8 | 0.052 | 0.019 | 0.001 | 0.005 | 0.006 | 0.010 | 64.7 | 1.84 |
| 9.0 | 0.051 | 0.017 | 0.001 | 0.004 | 0.005 | 0.010 | 59.5 | 1.69 |
| 9.2 | 0.047 | 0.014 | 0.001 | 0.003 | 0.005 | 0.009 | 56.2 | 1.6 |
| 9.4 | 0.045 | 0.013 | 0.001 | 0.003 | 0.005 | 0.008 | 56.3 | 1.61 |
| 9.6 | 0.056 | 0.015 | 0.001 | 0.004 | 0.006 | 0.009 | 59.8 | 1.71 |
| 9.8 | 0.056 | 0.015 | 0.001 | 0.004 | 0.006 | 0.009 | 62.6 | 1.79 |
| 10.0 | 0.055 | 0.013 | 0.001 | 0.003 | 0.007 | 0.007 | 64.7 | 1.85 |
| 10.2 | 0.062 | 0.013 | 0.001 | 0.003 | 0.008 | 0.007 | 67.8 | 1.95 |
| 10.4 | 0.065 | 0.013 | 0.001 | 0.004 | 0.008 | 0.007 | 70.3 | 2.03 |
| 10.6 | 0.061 | 0.011 | 0.001 | 0.004 | 0.008 | 0.006 | 72.7 | 2.1 |
| 10.8 | 0.070 | 0.012 | 0.001 | 0.005 | 0.009 | 0.006 | 77.1 | 2.24 |
| 11.0 | 0.076 | 0.012 | 0.001 | 0.006 | 0.010 | 0.005 | 81.5 | 2.38 |
| 11.2 | 0.073 | 0.010 | 0.001 | 0.006 | 0.010 | 0.004 | 83.8 | 2.47 |
| 11.4 | 0.080 | 0.010 | 0.001 | 0.007 | 0.011 | 0.004 | 84 | 2.48 |
| 11.6 | 0.072 | 0.008 | 0.001 | 0.008 | 0.009 | 0.003 | 79.4 | 2.37 |
| 11.8 | 0.061 | 0.007 | 0.000 | 0.008 | 0.007 | 0.002 | 71.2 | 2.15 |
| 12.0 | 0.055 | 0.006 | 0.000 | 0.009 | 0.006 | 0.001 | 63.1 | 1.93 |
| 12.2 | 0.049 | 0.005 | 0.000 | 0.009 | 0.005 | 0.001 | 55.9 | 1.72 |
| 12.4 | 0.042 | 0.004 | 0.000 | 0.008 | 0.003 | 0.001 | 48.9 | 1.52 |
| 12.6 | 0.036 | 0.003 | 0.000 | 0.007 | 0.003 | 0.000 | 43.1 | 1.35 |
| 12.8 | 0.034 | 0.002 | 0.000 | 0.007 | 0.002 | 0.000 | 38.9 | 1.22 |
| 13.0 | 0.032 | 0.002 | 0.000 | 0.006 | 0.002 | 0.000 | 35.5 | 1.12 |
| 13.2 | 0.028 | 0.001 | 0.000 | 0.006 | 0.001 | 0.000 | 32.1 | 1.02 |
| 13.4 | 0.027 | 0.001 | 0.000 | 0.006 | 0.001 | 0.000 | 27.6 | 0.883 |
| 13.6 | 0.019 | 0.000 | 0.000 | 0.004 | 0.000 | 0.000 | 20.7 | 0.668 |
| 13.8 | 0.010 | 0.000 | 0.000 | 0.003 | 0.000 | 0.000 | 12.5 | 0.405 |
| 14.0 | 0.003 | 0.000 | 0.000 | 0.001 | 0.000 | 0.000 | 5.58 | 0.182 |
| 34.0 | 0.000 | 0.000 | 0.000 | 0.000 | 0.028 | 0.000 | 6.26 | 0.0892 |

The peaks at 1.5 keV are below. A peak's place in LAK is the energy that has the same share of the electrons above it.

| Phase | Binding energy (eV) | In LAK (eV) | Height (b/eV per atom) | Made of |
| --- | --- | --- | --- | --- |
| TiSi2 | 3.3 ± 0.1 | 3.4 | 81.1 | Si p 42%, Ti p 21%, Si s 17%, Ti d 15% |
| TiSi2 | 5.8 ± 0.2 | 6.0 | 65.6 | Si s 44%, Si p 24%, Ti s 17%, Ti p 11% |
| TiSi2 | 7.0 ± 0.2 | 7.2 | 72.6 | Si s 69%, Ti s 12%, Si p 11% |
| TiSi2 | 8.3 ± 0.2 | 8.5 | 74.3 | Si s 80% |
| TiSi2 | 11.3 ± 0.2 | 11.5 | 84.3 | Si s 84% |

### TiH2, a competing phase

In r²SCAN, on a 15×15×15 mesh, the Fermi level is at 8.0698 eV. The settings and the last cycles are below, and then, as a sample of VASP's projections, those of the highest filled band at the first k-point. The atoms are 2 H, 1 Ti, in that order.

```
ENCUT = 500
ISMEAR = 0
SIGMA = 0.1
METAGGA = R2SCAN
LORBIT = 1
RWIGS = 0.6 1.45

       N       E                     dE             d eps       ncg     rms          rms(c)
DAV:   4    -0.236983377110E+02   -0.21014E-03   -0.22477E-04  5316   0.224E-01    0.182E-02
DAV:   5    -0.236983399461E+02   -0.22351E-05   -0.15499E-05  5582   0.924E-02
   1 F= -.23698340E+02 E0= -.23693466E+02  d E =-.974854E-02

band     8 # energy    7.80048792 # occ.  1.99986045
ion      s     py     pz     px    dxy    dyz    dz2    dxz  x2-y2  fy3x2   fxyz   fyz2    fz3   fxz2   fzx2    fx3    tot
    1  0.000  0.003  0.007  0.000  0.000  0.000  0.000  0.000  0.000  0.000  0.000  0.000  0.000  0.000  0.000  0.000  0.010
    2  0.000  0.003  0.007  0.000  0.000  0.000  0.000  0.000  0.000  0.000  0.000  0.000  0.000  0.000  0.000  0.000  0.010
    3 -0.000  0.000  0.000  0.000  0.560  0.035  0.000  0.261  0.000  0.000  0.000  0.000  0.000  0.000  0.000  0.000  0.856
tot   -0.000  0.006  0.013  0.001  0.560  0.035  0.000  0.261  0.000  0.000  0.000  0.000  0.000  0.000  0.000  0.000  0.876
```

In LAK, on a 15×15×15 mesh, the Fermi level is at 8.3793 eV. The settings and the last cycles are below, and then, as a sample of VASP's projections, those of the highest filled band at the first k-point. The atoms are 2 H, 1 Ti, in that order.

```
ENCUT = 500
ISMEAR = 0
SIGMA = 0.1
METAGGA = LAK
LORBIT = 1
RWIGS = 0.6 1.45

       N       E                     dE             d eps       ncg     rms          rms(c)
DAV:   5    -0.119716796465E+02   -0.26410E-04   -0.68544E-05  5466   0.214E-01    0.122E-02
DAV:   6    -0.119716819477E+02   -0.23012E-05   -0.59958E-06  4564   0.416E-02
   1 F= -.11971682E+02 E0= -.11966947E+02  d E =-.946948E-02

band     9 # energy    8.30944306 # occ.  1.67676931
ion      s     py     pz     px    dxy    dyz    dz2    dxz  x2-y2  fy3x2   fxyz   fyz2    fz3   fxz2   fzx2    fx3    tot
    1  0.264  0.000  0.000  0.000  0.000  0.000  0.000  0.000  0.000  0.000  0.000  0.000  0.000  0.000  0.000  0.000  0.264
    2  0.264  0.000  0.000  0.000  0.000  0.000  0.000  0.000  0.000  0.000  0.000  0.000  0.000  0.000  0.000  0.000  0.264
    3  0.000  0.000  0.000  0.000  0.000  0.000  0.000  0.000  0.000  0.000  0.210  0.000  0.000  0.000  0.000  0.000  0.210
tot    0.528  0.000  0.000  0.000  0.000  0.000  0.000  0.000  0.000  0.000  0.210  0.000  0.000  0.000  0.000  0.000  0.738
```

The filled states of r²SCAN, per eV and atom, summed from VASP's projections with a Gaussian of standard deviation 0.15 eV, and the two spectra in barns per eV and atom, are below. Rows with next to no filled states are left out.

| Binding energy (eV) | H s | H p | Ti s | Ti p | Ti d | Ti f | At 1.5 keV | At 6 keV |
| --- | --- | --- | --- | --- | --- | --- | --- | --- |
| -0.4 | 0.000 | 0.000 | 0.000 | 0.000 | 0.004 | 0.000 | 3 | 0.0107 |
| -0.2 | 0.000 | 0.001 | 0.000 | 0.000 | 0.059 | 0.000 | 9.21 | 0.0332 |
| 0.0 | 0.000 | 0.004 | 0.000 | 0.002 | 0.211 | 0.001 | 17.4 | 0.0639 |
| 0.2 | 0.001 | 0.005 | 0.000 | 0.002 | 0.259 | 0.001 | 21.9 | 0.0833 |
| 0.4 | 0.001 | 0.003 | 0.000 | 0.003 | 0.195 | 0.002 | 21.3 | 0.0862 |
| 0.6 | 0.001 | 0.003 | 0.000 | 0.004 | 0.172 | 0.002 | 19.4 | 0.085 |
| 0.8 | 0.002 | 0.003 | 0.000 | 0.004 | 0.156 | 0.002 | 18.3 | 0.088 |
| 1.0 | 0.002 | 0.003 | 0.000 | 0.005 | 0.159 | 0.002 | 18.2 | 0.095 |
| 1.2 | 0.003 | 0.003 | 0.000 | 0.006 | 0.148 | 0.002 | 18.4 | 0.105 |
| 1.4 | 0.004 | 0.003 | 0.000 | 0.007 | 0.153 | 0.003 | 18.7 | 0.117 |
| 1.6 | 0.003 | 0.003 | 0.001 | 0.008 | 0.143 | 0.002 | 19 | 0.131 |
| 1.8 | 0.003 | 0.003 | 0.001 | 0.009 | 0.142 | 0.002 | 19.2 | 0.148 |
| 2.0 | 0.003 | 0.003 | 0.002 | 0.009 | 0.135 | 0.002 | 19 | 0.164 |
| 2.2 | 0.004 | 0.003 | 0.002 | 0.009 | 0.127 | 0.002 | 17.7 | 0.172 |
| 2.4 | 0.005 | 0.002 | 0.003 | 0.006 | 0.100 | 0.002 | 14.9 | 0.166 |
| 2.6 | 0.004 | 0.002 | 0.003 | 0.004 | 0.069 | 0.001 | 11.4 | 0.147 |
| 2.8 | 0.002 | 0.001 | 0.003 | 0.002 | 0.045 | 0.001 | 8.2 | 0.12 |
| 3.0 | 0.006 | 0.001 | 0.002 | 0.001 | 0.036 | 0.001 | 5.74 | 0.0884 |
| 3.2 | 0.007 | 0.001 | 0.001 | 0.001 | 0.024 | 0.002 | 3.77 | 0.0542 |
| 3.4 | 0.007 | 0.000 | 0.000 | 0.000 | 0.013 | 0.002 | 2.37 | 0.0267 |
| 3.6 | 0.007 | 0.000 | 0.000 | 0.000 | 0.012 | 0.002 | 1.87 | 0.0136 |
| 3.8 | 0.010 | 0.000 | 0.000 | 0.001 | 0.016 | 0.002 | 2.11 | 0.0121 |
| 4.0 | 0.014 | 0.000 | 0.000 | 0.001 | 0.022 | 0.003 | 2.6 | 0.0149 |
| 4.2 | 0.014 | 0.000 | 0.000 | 0.001 | 0.022 | 0.002 | 3.12 | 0.019 |
| 4.4 | 0.016 | 0.000 | 0.000 | 0.002 | 0.025 | 0.003 | 3.93 | 0.0258 |
| 4.6 | 0.024 | 0.000 | 0.000 | 0.003 | 0.035 | 0.004 | 5.12 | 0.0362 |
| 4.8 | 0.026 | 0.000 | 0.000 | 0.004 | 0.037 | 0.004 | 6.69 | 0.0514 |
| 5.0 | 0.034 | 0.000 | 0.000 | 0.006 | 0.047 | 0.004 | 9.21 | 0.0779 |
| 5.2 | 0.044 | 0.001 | 0.000 | 0.011 | 0.058 | 0.005 | 13.8 | 0.13 |
| 5.4 | 0.061 | 0.001 | 0.000 | 0.019 | 0.072 | 0.006 | 22.8 | 0.241 |
| 5.6 | 0.098 | 0.001 | 0.000 | 0.043 | 0.094 | 0.008 | 38.7 | 0.444 |
| 5.8 | 0.168 | 0.001 | 0.000 | 0.088 | 0.132 | 0.011 | 57.2 | 0.685 |
| 6.0 | 0.216 | 0.001 | 0.001 | 0.112 | 0.168 | 0.012 | 65.2 | 0.798 |
| 6.2 | 0.160 | 0.000 | 0.002 | 0.071 | 0.145 | 0.007 | 56.7 | 0.719 |
| 6.4 | 0.111 | 0.000 | 0.005 | 0.037 | 0.121 | 0.003 | 42.8 | 0.605 |
| 6.6 | 0.084 | 0.000 | 0.009 | 0.028 | 0.085 | 0.002 | 34.5 | 0.595 |
| 6.8 | 0.068 | 0.000 | 0.013 | 0.029 | 0.051 | 0.002 | 31.5 | 0.66 |
| 7.0 | 0.057 | 0.000 | 0.015 | 0.024 | 0.040 | 0.002 | 31 | 0.741 |
| 7.2 | 0.060 | 0.000 | 0.020 | 0.025 | 0.039 | 0.002 | 31.7 | 0.83 |
| 7.4 | 0.055 | 0.000 | 0.021 | 0.022 | 0.034 | 0.001 | 32.8 | 0.917 |
| 7.6 | 0.058 | 0.000 | 0.026 | 0.021 | 0.036 | 0.001 | 33.6 | 0.99 |
| 7.8 | 0.054 | 0.000 | 0.027 | 0.019 | 0.032 | 0.001 | 33.2 | 1.02 |
| 8.0 | 0.045 | 0.000 | 0.025 | 0.016 | 0.023 | 0.001 | 31.4 | 0.994 |
| 8.2 | 0.042 | 0.000 | 0.026 | 0.016 | 0.017 | 0.001 | 28.9 | 0.936 |
| 8.4 | 0.032 | 0.000 | 0.021 | 0.013 | 0.010 | 0.001 | 25.7 | 0.852 |
| 8.6 | 0.027 | 0.000 | 0.020 | 0.011 | 0.006 | 0.000 | 23.4 | 0.795 |
| 8.8 | 0.028 | 0.000 | 0.022 | 0.011 | 0.006 | 0.000 | 22.1 | 0.769 |
| 9.0 | 0.023 | 0.000 | 0.019 | 0.009 | 0.004 | 0.000 | 20.2 | 0.717 |
| 9.2 | 0.018 | 0.000 | 0.016 | 0.007 | 0.002 | 0.000 | 18.4 | 0.667 |
| 9.4 | 0.021 | 0.000 | 0.020 | 0.007 | 0.002 | 0.000 | 17.5 | 0.649 |
| 9.6 | 0.017 | 0.000 | 0.017 | 0.006 | 0.001 | 0.000 | 16.2 | 0.609 |
| 9.8 | 0.013 | 0.000 | 0.014 | 0.004 | 0.001 | 0.000 | 14.5 | 0.558 |
| 10.0 | 0.014 | 0.000 | 0.016 | 0.004 | 0.001 | 0.000 | 13.5 | 0.528 |
| 10.2 | 0.012 | 0.000 | 0.014 | 0.003 | 0.000 | 0.000 | 12.2 | 0.486 |
| 10.4 | 0.010 | 0.000 | 0.012 | 0.002 | 0.000 | 0.000 | 10.8 | 0.435 |
| 10.6 | 0.010 | 0.000 | 0.012 | 0.002 | 0.000 | 0.000 | 9.43 | 0.387 |
| 10.8 | 0.007 | 0.000 | 0.009 | 0.001 | 0.000 | 0.000 | 7.87 | 0.328 |
| 11.0 | 0.006 | 0.000 | 0.008 | 0.001 | 0.000 | 0.000 | 6.01 | 0.254 |
| 11.2 | 0.004 | 0.000 | 0.005 | 0.000 | 0.000 | 0.000 | 3.92 | 0.167 |
| 11.4 | 0.001 | 0.000 | 0.002 | 0.000 | 0.000 | 0.000 | 1.95 | 0.084 |

The peaks at 1.5 keV are below. A peak's place in LAK is the energy that has the same share of the electrons above it.

| Phase | Binding energy (eV) | In LAK (eV) | Height (b/eV per atom) | Made of |
| --- | --- | --- | --- | --- |
| TiH2 | 0.3 ± <0.1 | 0.3 | 22.1 | Ti d 93% |
| TiH2 | 6.0 ± 0.3 | 6.3 | 65.2 | Ti p 75%, Ti d 22% |

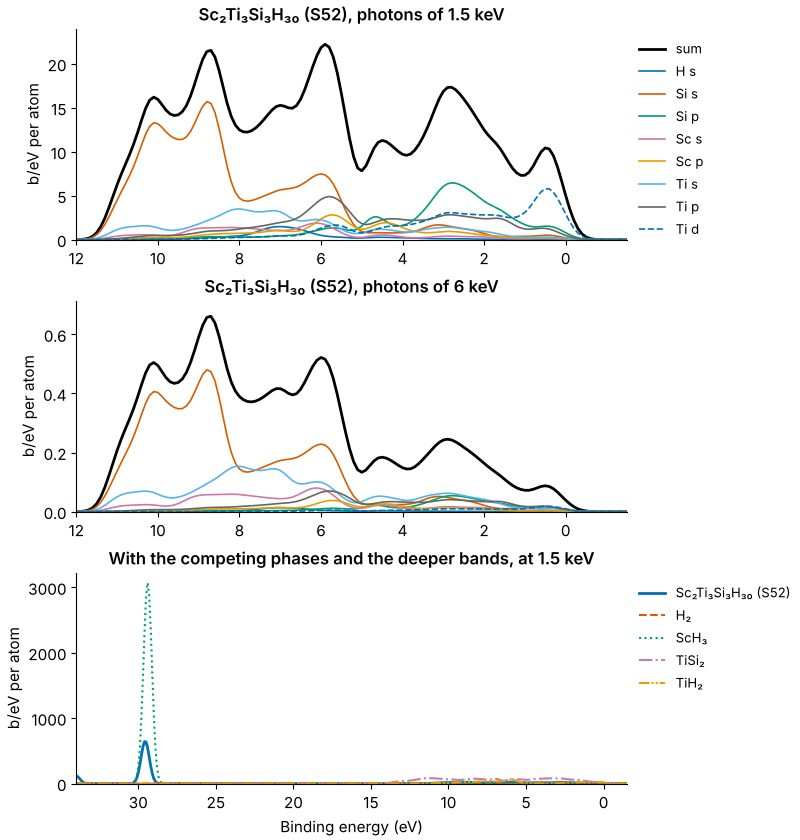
The valence photoemission of Sc2Ti3Si3H30 (S52) in r²SCAN without spin–orbit coupling, by orbital at two photon energies, and beside its competing phases. Each crystal's energies are counted from its own valence top, or Fermi level if it has no gap, and lines are drawn 0.6 eV wide. The first two panels are scaled to the upper band, so a deeper peak may run off them.

### Wall times

Each is the whole time from the start to the converged result. Like runs can differ several times over from one machine to another.

```
VASP, r²SCAN, valence states, Sc2Ti3Si3H30 (S52), 38 atoms, 500 eV, 12×7×2 k-points: 40.9 min on 16 virtual CPU cores (Intel(R) Xeon(R) Processor)
VASP, LAK, valence states, Sc2Ti3Si3H30 (S52), 38 atoms, 500 eV, 12×7×2 k-points: 20.8 min on 16 virtual CPU cores (AMD EPYC)
VASP, r²SCAN, valence states, H2, 4 atoms, 500 eV, 8×8×6 k-points: 0.17 min on 16 virtual CPU cores (AMD EPYC)
VASP, LAK, valence states, H2, 4 atoms, 500 eV, 8×8×6 k-points: 0.23 min on 16 virtual CPU cores (AMD EPYC)
VASP, r²SCAN, valence states, ScH3, 24 atoms, 500 eV, 8×8×6 k-points: 2.1 min on 16 virtual CPU cores (AMD EPYC)
VASP, LAK, valence states, ScH3, 24 atoms, 500 eV, 8×8×6 k-points: 2.8 min on 16 virtual CPU cores (Intel(R) Xeon(R) Processor @ 2.80GHz)
VASP, r²SCAN, valence states, TiSi2, 6 atoms, 500 eV, 11×11×6 k-points: 1.1 min on 16 virtual CPU cores (Intel(R) Xeon(R) Processor)
VASP, LAK, valence states, TiSi2, 6 atoms, 500 eV, 11×11×6 k-points: 1.0 min on 16 virtual CPU cores (Intel(R) Xeon(R) Processor)
VASP, r²SCAN, valence states, TiH2, 3 atoms, 500 eV, 15×15×15 k-points: 0.23 min on 16 virtual CPU cores (AMD EPYC)
VASP, LAK, valence states, TiH2, 3 atoms, 500 eV, 15×15×15 k-points: 0.28 min on 16 virtual CPU cores (Intel(R) Xeon(R) Processor @ 2.80GHz)
```

## Surface energies, cleavage and equilibrium shape of Sc₂Ti₃Si₃H₃₀, polymorph S52

### Set-up

The slabs are cut from polymorph S52, as DFT relaxed it. Miller indices refer to the conventional P1 cell with a = 3.149, b = 5.692 and c = 25.132 Å, α = 83.9°, β = 87.4° and γ = 90.0°.

A face's energy γ is what it costs to make a unit of its area, found from a slab with two faces: γ = (E_slab − N e_crystal)/2A, where the slab has N atoms and A is the area of one side. It sets which faces a crystal shows, where it cleaves, and how much small particles or thin films pay for their surface.

The many faces and cuts are ranked first in PET-MAD, an open machine-learned potential trained on r²SCAN, with the D3 dispersion correction added. The faces tried are the lattice's densest planes and those whose planes of atoms lie furthest apart. Each is cut between every two planes of atoms, through a plane whose atoms can be shared between the two sides, and along the path that breaks the weakest bonds, which needn't be flat. Every slab has the crystal's own composition. The lowest cuts are relaxed with their middle held, first in their own symmetry and then after a random shake of 0.1 Å.

### The ranking in PET-MAD

| Face | Spacing of lattice planes (Å) | Widest empty space between planes of atoms (Å) | Faces of its kind, with their opposites |
| --- | --- | --- | --- |
| (001) | 24.96 | 1.64 | 2 |
| (010) | 5.66 | 0.86 | 2 |
| (011) | 5.65 | 0.51 | 2 |
| (0 1 −1) | 5.40 | 0.45 | 2 |
| (012) | 5.37 | 0.36 | 2 |
| (0 1 −2) | 4.96 | 0.51 | 2 |
| (013) | 4.93 | 0.54 | 2 |
| (0 1 −3) | 4.46 | 0.30 | 2 |
| (014) | 4.43 | 0.29 | 2 |
| (0 1 −4) | 3.99 | 0.33 | 2 |
| (201) | 1.57 | 0.61 | 2 |
| (0 1 −8) | 2.62 | 0.57 | 2 |
| (−1 2 5) | 1.98 | 0.57 | 2 |

(201) gave no usable slab, being too large or rejected as below.

For the cuts that were relaxed the program returned the following, with energies in J/m². Each relaxation has at most 90 steps, and a shake is kept only if it gains over 0.02 J/m² and 4%. A result is rejected if an atom moves over 3 Å, atoms come too close, the slab swells by 2.4 Å or its surface energy falls below −0.03 J/m², which may also drop a real reconstruction. Broken bonds are counted for one surface cell, whose area is given. A bond's cutoff is put in the widest gap among that pair's distances in the crystal, between 1.15 and 1.4 times the shortest, which gives 2.54 Å for Sc–H, 1.90 Å for Si–H, 3.51 Å for Si–Sc, 2.91 Å for Si–Si, 2.33 Å for Ti–H, 3.21 Å for Si–Ti and 3.72 Å for Ti–Ti.

| Face | Atoms | Area (Å²) | Like sides | Broken bonds | Largest move (Å) | As cut | Relaxed | Shaken |
| --- | --- | --- | --- | --- | --- | --- | --- | --- |
| (001) | 38 | 17.9 | no | none | 0.76 | 0.034 | 0.027 | 0.026 |
| (001) | 38 | 17.9 | no | none | 0.21 | 0.031 | 0.028 | 0.028 |
| (001) | 38 | 17.9 | no | none | 0.47 | 0.035 | 0.029 | 0.022 |
| (001) | 38 | 17.9 | no | none | 0.00 | 0.035 | 0.035 | 0.031 |
| (0 1 −4) | 114 | 112.2 | no | 3 Si–Sc, 3 Si–Ti, 1 Si–Si, 3 Ti–H, 2 Sc–H, 1 Ti–Ti | 2.67 | 0.756 | 0.460 | 0.458 |
| (0 1 −4) | 114 | 112.2 | no | 2 Ti–H, 1 Sc–H, 4 Si–Ti, 2 Si–Sc | 2.72 | 0.652 | 0.478 | rejected |
| (011) | 76 | 79.2 | no | 4 Sc–H, 1 Ti–H, 2 Si–Sc, 1 Si–Ti, 1 Si–Si | 2.94 | 0.806 | 0.573 (cut to 40 steps, as more were rejected) | 0.504 |
| (013) | 76 | 90.8 | no | 1 Si–Sc, 1 Si–Ti, 1 Si–Si, 4 Sc–H, 2 Ti–H | 1.19 | 0.673 | 0.543 | 0.543 |
| (0 1 −2) | 152 | 180.4 | no | 4 Sc–H, 3 Ti–H, 8 Si–Ti, 4 Si–Sc | 2.63 | 0.810 | 0.562 | rejected |
| (014) | 114 | 100.9 | no | 7 Sc–H, 3 Ti–H, 1 Si–Ti, 2 Ti–Ti, 1 Si–Sc, 1 Si–Si | 2.30 | 0.888 | 0.562 | 0.561 |
| (012) | 76 | 83.3 | no | 2 Si–Sc, 4 Sc–H, 1 Ti–H, 1 Si–Ti, 1 Si–Si | 2.17 | 0.778 | 0.566 (cut to 40 steps, as more were rejected) | rejected |
| (011) | 76 | 79.2 | no | 4 Sc–H, 1 Ti–H, 2 Si–Sc, 1 Si–Ti, 1 Si–Si | 2.28 | 0.806 | 0.571 (cut to 40 steps, as more were rejected) | rejected |
| (013) | 152 | 181.5 | no | 6 Ti–H, 7 Sc–H, 2 Si–Sc, 2 Si–Ti, 2 Si–Si | 1.68 | 0.806 | 0.572 | 0.571 |
| (011) | 152 | 158.4 | no | 8 Sc–H, 2 Ti–H, 4 Si–Sc, 2 Si–Ti, 2 Si–Si | 2.25 | 0.806 | 0.574 (cut to 40 steps, as more were rejected) | rejected |
| (0 1 −2) | 152 | 180.4 | no | 4 Sc–H, 3 Ti–H, 8 Si–Ti, 4 Si–Sc | 2.10 | 0.803 | 0.582 (cut to 40 steps, as more were rejected) | rejected |
| (013) | 152 | 181.5 | no | 6 Ti–H, 7 Sc–H, 2 Si–Sc, 2 Si–Ti, 2 Si–Si | 1.78 | 0.807 | 0.588 | 0.587 |
| (014) | 114 | 100.9 | no | 5 Sc–H, 4 Ti–H, 1 Si–Ti, 2 Ti–Ti, 1 Si–Sc, 1 Si–Si | 1.61 | 0.858 | 0.591 | 0.584 |
| (012) | 76 | 83.3 | no | 4 Sc–H, 2 Ti–H, 2 Si–Sc, 2 Si–Ti | 1.71 | 0.748 | 0.600 | 0.600 |
| (0 1 −2) | 76 | 90.2 | no | 4 Sc–H, 2 Ti–H, 4 Si–Ti, 1 Ti–Ti | 2.34 | 0.776 | 0.606 | 0.606 |
| (0 1 −2) | 76 | 90.2 | no | 4 Sc–H, 2 Ti–H, 4 Si–Ti, 1 Ti–Ti | 2.34 | 0.778 | 0.608 | 0.608 |
| (012) | 152 | 166.5 | no | 3 Si–Sc, 10 Sc–H, 2 Ti–H, 2 Si–Ti, 2 Si–Si | 1.14 | 0.769 | 0.621 | 0.620 |
| (0 1 −3) | 114 | 100.2 | no | 5 Ti–H, 4 Si–Ti, 2 Si–Sc | 2.84 | 0.994 | 0.623 | rejected |
| (0 1 −1) | 152 | 165.8 | no | 10 Ti–H, 4 Si–Ti, 6 Ti–Ti, 2 Sc–H | 2.31 | 0.850 | 0.657 | 0.626 |
| (010) | 76 | 79.0 | no | 4 Sc–H, 3 Ti–H, 2 Si–Ti | 2.25 | 0.849 | 0.638 | 0.638 |
| (012) | 152 | 166.5 | no | 3 Si–Sc, 10 Sc–H, 2 Ti–H, 2 Si–Ti, 2 Si–Si | 2.34 | 0.847 | 0.638 (cut to 40 steps, as more were rejected) | rejected |
| (010) | 152 | 158.1 | no | 4 Si–Ti, 8 Ti–H, 4 Sc–H | 1.04 | 0.787 | 0.673 | 0.639 |
| (−1 2 5) | 190 | 226.3 | no | 7 Sc–H, 7 Ti–H, 3 Si–Sc, 5 Si–Ti, 1 Si–H, 4 Ti–Ti, 1 Si–Si | 1.76 | 0.892 | 0.641 | 0.638 |
| (0 1 −8) | 152 | 170.9 | no | 8 Si–Ti, 5 Si–Sc, 3 Ti–H, 3 Ti–Ti, 5 Sc–H | 2.01 | 0.880 | 0.651 (cut to 40 steps, as more were rejected) | rejected |
| (0 1 −1) | 76 | 82.9 | no | 5 Ti–H, 2 Si–Ti, 3 Ti–Ti, 1 Sc–H | 2.19 | 0.850 | 0.657 | 0.647 |
| (0 1 −1) | 76 | 82.9 | no | 1 Ti–H, 6 Sc–H, 2 Si–Ti | 2.31 | 0.843 | 0.672 | 0.672 |
| (010) | 76 | 79.0 | no | 2 Si–Ti, 4 Ti–H, 2 Sc–H | 1.06 | 0.786 | 0.673 | 0.672 |
| (010) | 76 | 79.0 | no | 3 Si–Ti, 1 Si–Sc, 1 Sc–H, 2 Ti–H, 1 Si–Si | 1.22 | 0.826 | 0.676 | 0.668 |
| (011) | 76 | 79.2 | no | 8 Sc–H, 1 Ti–H, 2 Si–Ti | 1.77 | 0.894 | 0.685 | 0.685 |
| (0 1 −1) | 76 | 82.9 | no | 3 Sc–H, 4 Ti–H, 2 Si–Ti, 3 Ti–Ti | 2.32 | 0.952 | 0.697 | 0.671 |
| (0 1 −3) | 114 | 100.2 | no | 6 Sc–H, 1 Ti–H, 4 Si–Ti, 2 Si–Sc, 1 Ti–Ti | 2.46 | 1.010 | 0.710 | 0.708 |
| (0 1 −8) | 152 | 170.9 | no | 3 Ti–H, 7 Sc–H, 4 Si–Sc, 6 Si–Ti, 1 Ti–Ti | 0.85 | 0.877 | 0.736 (cut to 15 steps, as more were rejected) | rejected |
| (013) | 152 | 181.5 | no | 1 Si–H, 3 Si–Sc, 3 Si–Ti, 1 Si–Si, 8 Sc–H, 4 Ti–H | 1.02 | 0.858 | 0.756 (cut to 15 steps, as more were rejected) | rejected |
| (−1 2 5) | 190 | 226.3 | no | 7 Ti–H, 10 Sc–H, 5 Si–Ti, 3 Si–Sc, 1 Si–Si, 6 Ti–Ti | 2.25 | 1.133 | 0.783 | 0.776 |

A face's best cut is its lowest, though a tie within 5% goes to one with like sides, and then to the one with fewest atoms. The whole ranking took 34 minutes on a machine with 16 CPU cores.

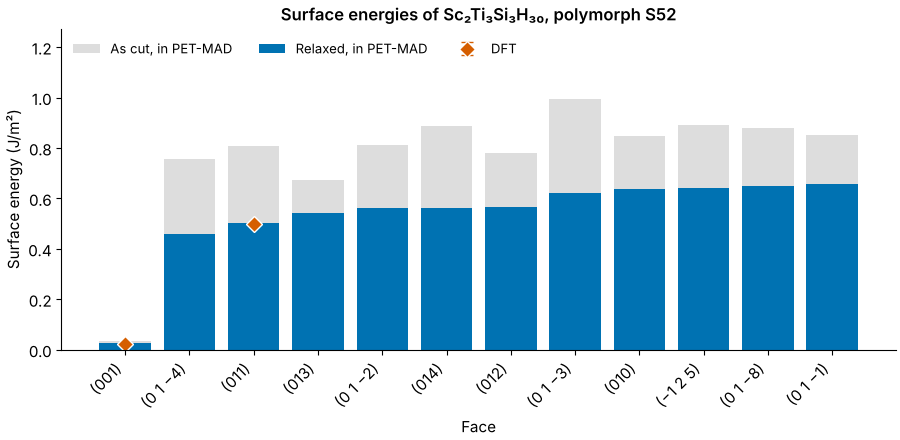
The energy of each face's best cut, before and after relaxing in PET-MAD, and in DFT for the faces that were run there, with their numerical errors where those are larger than the markers.

### The equilibrium shape

By Wulff's construction, the shape of least surface energy for its volume has each face at a distance from the centre in proportion to its γ. A face whose plane lies outside the others' doesn't appear. Where a slab's sides differ, both get their mean energy.

| Face | γ (J/m²) | Share of the area |
| --- | --- | --- |
| (001) | 0.027 | 91% |
| (0 1 −4) | 0.460 | none |
| (011) | 0.504 | 5% |
| (013) | 0.543 | none |
| (0 1 −2) | 0.562 | none |
| (014) | 0.562 | none |
| (012) | 0.566 | none |
| (0 1 −3) | 0.623 | none |
| (010) | 0.638 | none |
| (−1 2 5) | 0.641 | 4% |
| (0 1 −8) | 0.651 | none |
| (0 1 −1) | 0.657 | none |

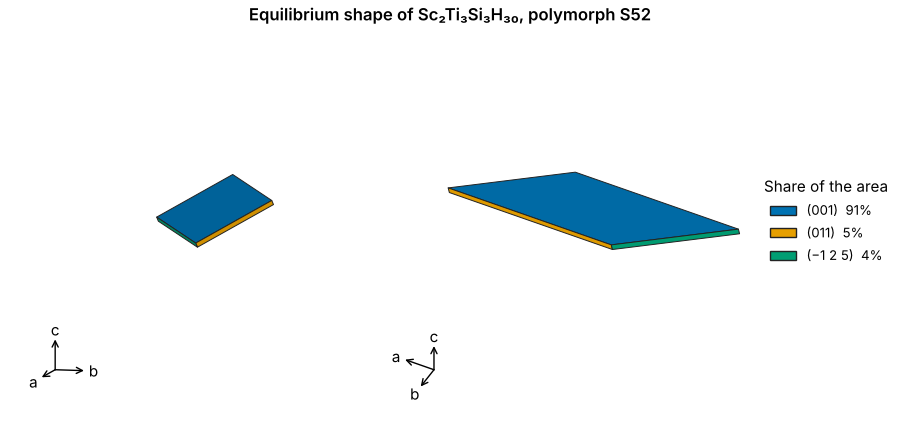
The equilibrium shape by Wulff's construction from PET-MAD's surface energies, seen from two directions. Faces that symmetry makes equal share a colour with their opposites, and the arrows are the cell's edges. It lacks (201), which gave no usable slab.

The mean over the area is Σ share × γ = 0.073 J/m², and the faces' spread about it is 209% of that. With the distances in units of γ, the shape has an area of 4.539 and a volume of 0.1103, so its shape factor A/V^(2/3) is 19.73, against (36π)^(1/3) = 4.84 for a sphere. The crystal has 11.77 Å³ an atom, so a particle whose volume is that of a cube of side L has a surface energy per atom of 4.55 meV/Å² × 19.73 × 11.77 Å³/L, which is 21 meV for 5 nm, 5 meV for 20 nm and 1 meV for 100 nm.

### Slabs in DFT

The faces (001) and (011) are calculated in r²SCAN+rVV10, in VASP with a 600 eV cutoff. As it is calculated here, without spin or U, the crystal is a metal, so its levels are smeared by a Gaussian of 0.1 eV, and the energies used are energy(sigma->0). Each run starts from PET-MAD's slab. After each DFT point, the next geometry is the least of PET-MAD's energy with its slope corrected to DFT's forces, within 0.2 Å.

#### The (001) face

The slab has 38 atoms in 1 repeat of the crystal, and as cut is 23.9 Å thick between its outermost atoms, with 14.9 Å of vacuum. Its surface cell is 3.149 by 5.692 Å at 90.0°, with an area of 17.92 Å², and its k-mesh is 16×9×1. The cut breaks no bond of the crystal's first shells. Its two sides differ, so a dipole correction is applied, and the energy is the mean of the two. The 21 atoms nearest the middle are held.

The crystal itself is calculated first, in a cell with the same surface vectors and a 16×9×2 mesh, so that errors of the mesh cancel. VASP printed:

```
  FREE ENERGIE OF THE ION-ELECTRON SYSTEM (eV)
  ---------------------------------------------------
  free  energy   TOTEN  =      -207.04233608 eV

  energy  without entropy=     -207.02485571  energy(sigma->0) =     -207.03359590

 POSITION                                       TOTAL-FORCE (eV/Angst)
 -----------------------------------------------------------------------------------
      0.92385      1.29594      0.82021        -0.002814      0.004784      0.005816
      2.49743      1.29374      3.36973         0.002346     -0.003532      0.002268
      1.42543      1.15624      6.18378        -0.001791     -0.000895     -0.000763
      0.80483      4.43011     10.87701         0.001014     -0.000361      0.000091
      2.40197      4.41416     13.73018        -0.000788      0.000699     -0.001935
      3.51946      3.94662     11.23883         0.001718     -0.000129      0.000038
      0.71564      3.54602      4.62036         0.002386      0.003392     -0.000116
      2.93701      3.83382      8.04592        -0.001008      0.000590     -0.000480
      3.84864      4.80850     23.99857         0.000921      0.015965      0.017933
      1.32823      0.65983      0.87321         0.001796     -0.004135     -0.003830
      2.26622      5.30105     22.54388         0.000274      0.002965     -0.032105
      3.83490      2.88174     16.06185         0.000444      0.006553     -0.000002
      2.26351      4.30414     17.08243         0.000464     -0.003547     -0.008711
      2.08622      4.02330     14.28027         0.000325      0.000696      0.000213
      3.83866      5.20857     17.72922         0.000569      0.003043     -0.018453
      2.12277      3.82353      2.13855         0.003383     -0.002892     -0.003703
      1.15747      4.11846      4.79382        -0.002051     -0.002829     -0.001694
      2.48343      4.10968      7.52543        -0.000583     -0.000499     -0.000012
      1.36244      1.23225      9.11034        -0.000597     -0.000900      0.001961
      2.20113      1.51365     12.51819         0.000901     -0.000117     -0.002215
      1.04056      1.55932      9.69483         0.000234     -0.000992     -0.002539
      2.94325      0.78179      3.67350        -0.002915      0.002522     -0.000709
      0.93871      6.37587      6.48176        -0.000620      0.002149     -0.001412
      3.83547      7.97969     24.14447         0.000277     -0.002805      0.004549
      2.31796      3.80166      1.41874        -0.003097      0.000973      0.002025
      2.26530      7.16550     23.23238         0.000828      0.011478     -0.001143
      2.26232      2.18771     18.10741         0.000613     -0.008502     -0.015294
      2.26342      4.39972     18.98659         0.000275      0.016708     -0.012129
      2.54435      6.86486     11.95032        -0.002430      0.001171      0.000166
      0.69165      6.74270     14.61959         0.000843      0.004103     -0.004952
      3.83992      7.03785     16.07721        -0.000339     -0.020789      0.023132
      3.83928      6.71330     20.00622        -0.000573      0.002440      0.067407
      3.83818      2.97631     21.24739         0.001048     -0.020261     -0.027559
      2.26430      3.41731     23.47886        -0.000732     -0.031398      0.009163
      3.83698      3.32473     18.18495        -0.000061      0.002798      0.009046
      2.26454      4.89388     20.75728         0.000152      0.029577      0.019943
      3.84031      6.39133     22.71132        -0.001465      0.028139     -0.070494
      2.26466      6.04390     17.97634         0.001053     -0.036159      0.046495
 -----------------------------------------------------------------------------------
    total drift:                               -0.000857     -0.001901      0.002022
```

Its 38 atoms have −207.0336 eV, or −5.44825 eV each, and its largest force is 0.076 eV/Å. Those leftover forces are taken off the slab's, and the work that they do is added back to its energy, so that only the face moves the atoms.

The slab's point 1:

```
       N       E                     dE             d eps       ncg     rms          rms(c)
DAV:   1    -0.207175141720E+03   -0.20718E+03   -0.27893E+00 22935   0.122E+01    0.382E+00
DAV:   2    -0.207063374402E+03    0.11177E+00   -0.13680E+00 24585   0.562E+00    0.301E+00
DAV:   3    -0.207021023462E+03    0.42351E-01   -0.45310E-01 26445   0.240E+00    0.252E+00
DAV:   4    -0.207003219824E+03    0.17804E-01   -0.11847E-01 27030   0.159E+00    0.167E+00
DAV:   5    -0.207002950976E+03    0.26885E-03   -0.91761E-02 26460   0.114E+00    0.742E-01
DAV:   6    -0.206997925365E+03    0.50256E-02   -0.35686E-02 25995   0.758E-01    0.326E-01
DAV:   7    -0.206996298665E+03    0.16267E-02   -0.43083E-03 25875   0.356E-01    0.121E-01
DAV:   8    -0.206995754139E+03    0.54453E-03   -0.15334E-03 24645   0.203E-01    0.699E-02
DAV:   9    -0.206995071644E+03    0.68249E-03   -0.45276E-04 25320   0.117E-01    0.390E-02
DAV:  10    -0.206994787019E+03    0.28463E-03   -0.13579E-04 21375   0.605E-02    0.277E-02
DAV:  11    -0.206994195987E+03    0.59103E-03   -0.18697E-04 22650   0.987E-02    0.326E-02
DAV:  12    -0.206994098736E+03    0.97251E-04   -0.14715E-04 20010   0.567E-02    0.155E-02
DAV:  13    -0.206993968901E+03    0.12983E-03   -0.80642E-05 22890   0.673E-02    0.156E-02
DAV:  14    -0.206993954679E+03    0.14222E-04   -0.98664E-05 18795   0.392E-02    0.827E-03
DAV:  15    -0.206993948603E+03    0.60759E-05   -0.31524E-05 18780   0.264E-02
   1 F= -.20699395E+03 E0= -.20698527E+03  d E =-.173478E-01

  FREE ENERGIE OF THE ION-ELECTRON SYSTEM (eV)
  ---------------------------------------------------
  free  energy   TOTEN  =      -206.99394860 eV

  energy  without entropy=     -206.97660085  energy(sigma->0) =     -206.98527473

 dipolmoment           0.000000      0.000000     -0.131087 electrons x Angstroem

 POSITION                                       TOTAL-FORCE (eV/Angst)
 -----------------------------------------------------------------------------------
      1.51816      1.33833      7.31967         0.007566     -0.007637     -0.007347
      1.19192      1.80030      7.80003        -0.008207      0.004546      0.005106
      0.64542      4.41364      9.23807         0.004431      0.008633     -0.001465
      0.16332      3.95333      9.56638         0.001233     -0.007542      0.003092
      2.49555      1.17853     10.25442         0.001023      0.000745     -0.000910
      2.16469      1.49490     10.84063        -0.003536      0.001834      0.001206
      2.36810      4.43873     12.09469         0.002344      0.000994     -0.006455
      2.07796      4.02308     12.64047        -0.001665      0.000819      0.002679
      0.68551      1.04861     12.95978         0.001182      0.006151      0.005543
      0.68630      2.88174     14.40152        -0.000557      0.004932      0.010489
      2.26351      4.30414     15.42210         0.000421     -0.003284     -0.004264
      0.69006      5.20857     16.06888         0.000521      0.004535     -0.020362
      2.26232      2.18771     16.44707         0.000459     -0.010167     -0.012109
      2.26342      4.39972     17.32625         0.000339      0.015493     -0.008654
      2.26622      5.30105     20.88355         0.000216      0.003599     -0.029801
      2.26134      1.47364     21.57205         0.000714      0.014043     -0.000606
      0.70003      4.80850     22.33824         0.000932      0.016732      0.027877
      0.68291      2.28784     22.48413        -0.000497     -0.002542      0.017575
      2.06550      3.95508     24.12456        -0.004851      0.007893      0.009624
      2.46988      3.31898     24.17756         0.002772     -0.004821     -0.001888
      0.30705      0.76895     24.72309         0.000302      0.000512     -0.005078
      0.11186      0.79082     25.44290         0.002515     -0.000976     -0.002581
      0.46192      3.99078     26.72838         0.000812     -0.002187      0.003565
      0.92010      3.48118     27.01727        -0.000507     -0.001196      0.001912
      1.86358      0.61162     27.75699         0.000530     -0.001958     -0.003499
      2.35007      1.07349     28.07710         0.002487      0.003182     -0.004891
      2.58689      3.84307     29.80408        -0.009891     -0.013398     -0.003206
      2.13807      3.34787     30.12965         0.004413      0.008621     -0.009739
      0.45761      0.95673     30.52242         0.019744     -0.021492      0.020000
      0.95095      0.42718     30.69199        -0.021135      0.026140     -0.000177
      0.68736      1.34600     14.41687        -0.002059     -0.016873     -0.001648
      0.68672      1.02145     18.34589        -0.000895      0.004754      0.070629
      0.68957      2.97631     19.58705         0.001121     -0.020207     -0.021548
      0.68838      3.32473     16.52461        -0.000610     -0.000972     -0.005864
      2.26430      3.41731     21.81852        -0.000096     -0.036453     -0.025747
      2.26070      0.35204     16.31601        -0.000141     -0.036766      0.058604
      2.26454      4.89388     19.09695        -0.000220      0.024648      0.018857
      0.68775      0.69947     21.05098        -0.001210      0.029663     -0.078914
 -----------------------------------------------------------------------------------
    total drift:                                0.000629     -0.000394     -0.001597
```

The whole job in r²SCAN+rVV10, with the crystal's run, took 44 minutes on a machine with 60 CPU cores. For each point the relaxation's driver returned the following. Its force is the largest on a free atom, after the crystal's are taken off.

| Point | Energy (eV) | Work added back (eV) | Largest force (eV/Å) | Surface energy (J/m²) | Expected further fall (J/m²) | Electronic cycles |
| --- | --- | --- | --- | --- | --- | --- |
| 1 | −206.9853 | −0.0007 | 0.035 | 0.0213 | 0.0006 | 15 |

At the lowest point, γ = (E_slab + W − N e_crystal)/2A = (−206.9853 + (−0.0007) − 38 × (−5.44825))/(2 × 17.92) = 0.00133 eV/Å², or 0.021 J/m². PET-MAD gave 0.027. The largest force on a held atom is 0.08 eV/Å. The relaxation ends here, since the forces on free atoms are under 0.04 eV/Å.

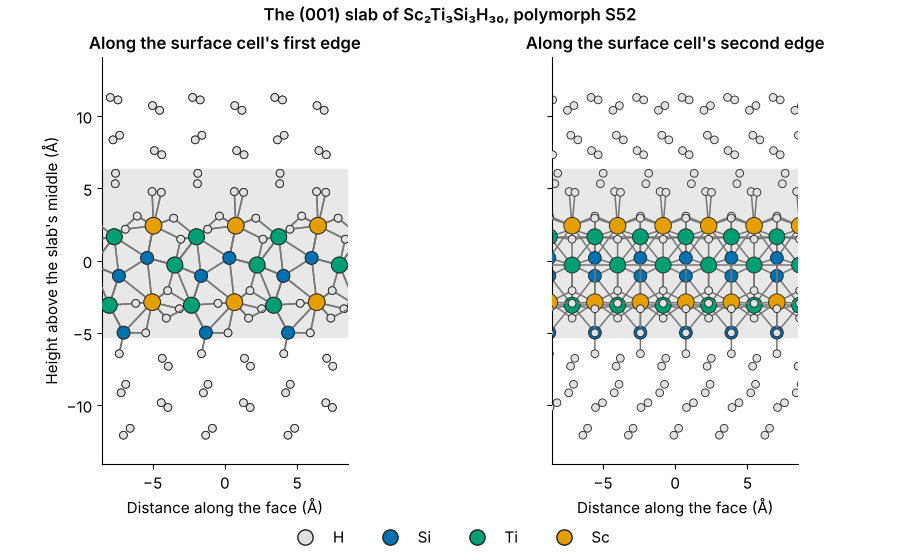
The (001) slab as PET-MAD relaxed it, seen edge on from two directions, with vacuum above and below. The grey band spans the atoms that were held where the crystal has them.

To test the thickness, the same cut is relaxed in PET-MAD with more repeats and a deeper skin of free atoms, in the cut's own symmetry. It returned:

| Atoms | Thickness (Å) | Energy (eV) | Crystal's energy per atom (eV) | γ (J/m²) |
| --- | --- | --- | --- | --- |
| 38 | 23.90 | −165.6584 | −4.360955 | 0.0259 |
| 76 | 48.86 | −331.3735 | −4.360955 | 0.0264 |
| 114 | 73.83 | −497.0896 | −4.360955 | 0.0265 |

Once relaxed it has H outermost. The atom that moved most is H 30, by 0.76 Å. The atoms are numbered in the order of VASP's output. In the table x and y lie in the face and z is the height above the slab's middle, all in Å. The move is from the atom's place in the crystal, and a positive outward move is away from the middle. Neighbours are counted out to the bonds' cutoffs.

| Atom | x | y | z | Move | Outward | Neighbours in the crystal, as cut and relaxed |
| --- | --- | --- | --- | --- | --- | --- |
| H 1 | 1.518 | 1.338 | −12.080 | 0.229 | +0.130 | 0, 0, 0 |
| H 2 | 1.192 | 1.800 | −11.600 | 0.369 | +0.234 | 0, 0, 0 |
| H 3 | 0.645 | 4.414 | −10.162 | 0.162 | −0.021 | 0, 0, 0 |
| H 4 | 0.163 | 3.953 | −9.834 | 0.208 | +0.012 | 0, 0, 0 |
| H 5 | 2.496 | 1.179 | −9.146 | 0.058 | +0.036 | 0, 0, 0 |
| H 6 | 2.165 | 1.495 | −8.560 | 0.044 | +0.017 | 0, 0, 0 |
| H 7 | 2.368 | 4.439 | −7.305 | 0.049 | −0.025 | 0, 0, 0 |
| H 8 | 2.078 | 4.023 | −6.760 | 0.022 | −0.021 | 0, 0, 0 |
| H 9 | 0.686 | 1.049 | −6.440 | 0.003 | −0.001 | 1, 1, 1 |
| H 10 | 0.686 | 2.882 | −4.999 | held |  | 2, 2, 2 |
| H 11 | 2.264 | 4.304 | −3.978 | held |  | 3, 3, 3 |
| H 12 | 0.690 | 5.209 | −3.331 | held |  | 3, 3, 3 |
| H 13 | 2.262 | 2.188 | −2.953 | held |  | 3, 3, 3 |
| H 14 | 2.263 | 4.400 | −2.074 | held |  | 4, 4, 4 |
| H 15 | 2.266 | 5.301 | 1.483 | held |  | 4, 4, 4 |
| H 16 | 2.261 | 1.474 | 2.172 | held |  | 3, 3, 3 |
| H 17 | 0.700 | 4.809 | 2.938 | held |  | 3, 3, 3 |
| H 18 | 0.683 | 2.288 | 3.084 | held |  | 3, 3, 3 |
| H 19 | 2.066 | 3.955 | 4.724 | held |  | 1, 1, 1 |
| H 20 | 2.470 | 3.319 | 4.777 | held |  | 1, 1, 1 |
| H 21 | 0.307 | 0.769 | 5.323 | held |  | 0, 0, 0 |
| H 22 | 0.112 | 0.791 | 6.043 | held |  | 0, 0, 0 |
| H 23 | 0.462 | 3.991 | 7.328 | 0.072 | +0.054 | 0, 0, 0 |
| H 24 | 0.920 | 3.481 | 7.617 | 0.059 | +0.039 | 0, 0, 0 |
| H 25 | 1.864 | 0.612 | 8.357 | 0.195 | −0.168 | 0, 0, 0 |
| H 26 | 2.350 | 1.073 | 8.677 | 0.060 | −0.021 | 0, 0, 0 |
| H 27 | 2.587 | 3.843 | 10.404 | 0.318 | +0.316 | 0, 0, 0 |
| H 28 | 2.138 | 3.348 | 10.730 | 0.349 | +0.344 | 0, 0, 0 |
| H 29 | 0.458 | 0.957 | 11.122 | 0.330 | −0.307 | 0, 0, 0 |
| H 30 | 0.951 | 0.427 | 11.292 | 0.757 | −0.658 | 0, 0, 0 |
| Si 31 | 0.687 | 1.346 | −4.983 | held |  | 5, 5, 5 |
| Si 32 | 0.687 | 1.021 | −1.054 | held |  | 7, 7, 7 |
| Si 33 | 0.690 | 2.976 | 0.187 | held |  | 7, 7, 7 |
| Sc 34 | 0.688 | 3.325 | −2.876 | held |  | 11, 11, 11 |
| Sc 35 | 2.264 | 3.417 | 2.418 | held |  | 10, 10, 10 |
| Ti 36 | 2.261 | 0.352 | −3.084 | held |  | 12, 12, 12 |
| Ti 37 | 2.265 | 4.894 | −0.303 | held |  | 11, 11, 11 |
| Ti 38 | 0.688 | 0.699 | 1.651 | held |  | 12, 12, 12 |

The surface stress f is the face's pull on the crystal along it. VASP printed these stresses for the slab's lowest point and then for the crystal, where a negative one is tension. x and y are those of the coordinates above, in which the surface cell's edges are (3.149, 0.000) and (0.004, 5.692) Å.

```
  Direction    XX          YY          ZZ          XY          YZ          ZX
  in kB      -2.71956    -3.55118    -4.27189     0.03352     0.37352    -0.14049

  Direction    XX          YY          ZZ          XY          YZ          ZX
  in kB      -4.44787    -5.83016    -7.04026     0.02512     0.50730     0.00602
```

With the slab's cell of 695.4 Å³, and the 447.4 Å³ that its atoms fill in the crystal, f = −0.01 (σ_slab V_slab − σ_crystal V_crystal)/2A in N/m. So f_xx = −0.01 × (−2.720 × 695.4 − (−4.448) × 447.4)/(2 × 17.92) = −0.03 N/m, and likewise f_yy = −0.04 and f_xy = 0.00. Its principal values are −0.04 and −0.03 N/m. A positive value means that the face would shrink, and each is the mean of the slab's two sides.

#### The (011) face

The slab has 76 atoms in 2 repeats of the crystal, and as cut is 11.3 Å thick between its outermost atoms, with 14.9 Å of vacuum. Its surface cell is 3.149 by 25.174 Å at 92.6°, with an area of 79.18 Å², and its k-mesh is 11×2×1. The cut breaks 4 Sc–H bonds, 1 Ti–H bond, 2 Si–Sc bonds, 1 Si–Ti bond and 1 Si–Si bond in each surface cell. For speed the projectors are applied in real space, here and in the crystal's run. In PET-MAD the shake rearranged it, from 0.573 to 0.504 J/m², and DFT starts from that. Its two sides differ, so a dipole correction is applied, and the energy is the mean of the two. The 27 atoms nearest the middle are held.

The crystal itself is calculated first, in a cell with the same surface vectors and a 11×2×6 mesh, so that errors of the mesh cancel. VASP printed:

```
  FREE ENERGIE OF THE ION-ELECTRON SYSTEM (eV)
  ---------------------------------------------------
  free  energy   TOTEN  =      -207.03911537 eV

  energy  without entropy=     -207.01550213  energy(sigma->0) =     -207.02730875

 POSITION                                       TOTAL-FORCE (eV/Angst)
 -----------------------------------------------------------------------------------
     -0.20989     12.89080      3.34660        -0.002929     -0.001467      0.006010
      1.36369     10.35962      3.65188         0.001842     -0.002686     -0.002549
      0.29169      7.54953      3.85474        -0.001443      0.000577     -0.000994
      2.81574      2.59896      2.02037         0.001042     -0.000888     -0.000270
      0.12658     24.91290      2.34861        -0.000647      0.001820      0.000578
      2.38176      2.18148      1.58405         0.001594     -0.000268     -0.000221
      2.72655      8.70333      0.38822         0.002239      0.000224      0.003161
      1.79931      5.33748      1.08703        -0.000873      0.000309      0.000379
      1.57325     14.76700      3.97837         0.000799     -0.011730      0.005873
      0.19449     12.76147      2.72153         0.001722      0.004430     -0.005633
     -0.00917     16.27047      4.29190         0.000317      0.027824      0.002378
      1.55951     22.41344      1.10855         0.000442     -0.002164      0.007731
     -0.01188     21.57184      2.64365         0.000464      0.009228     -0.003903
     -0.18917     24.31969      2.02695         0.000281     -0.000389      0.000448
      1.56327     21.03885      3.61948         0.000549      0.018644      0.002367
      0.98507     11.20049      0.36441         0.003186      0.002504     -0.002515
      0.01977      8.60017      0.97741        -0.001719      0.001217     -0.002872
      1.34573      5.88744      1.29810        -0.000403      0.000106     -0.000340
      0.22870      4.65350      4.28312        -0.000952     -0.002316     -0.000268
      1.06739      1.30445      4.97343         0.000569      0.002078      0.000045
     -0.09318      4.11271      4.67828         0.000345      0.002318     -0.001405
      1.80950      9.99633      3.18030        -0.002411      0.000642      0.001976
     -0.19899      7.19678      3.42190        -0.000421      0.001376      0.001715
      1.55613     14.31820      1.49370         0.000607      0.007117     -0.001458
      1.18026     11.91241      0.25590        -0.003222     -0.002082      0.000799
     -0.01405     15.12544      0.57546         0.000956     -0.006137      0.008184
     -0.01307     20.29912      0.66627         0.000640      0.008180     -0.008726
     -0.01197     19.69311      2.96816         0.000231      0.010969      0.019839
      1.40665      1.82710      4.56678        -0.002343      0.000120      0.001207
      1.56487     24.31079      4.76742         0.000860      0.003924      0.001898
      1.56452     22.89940      5.23619         0.000530     -0.012470     -0.025473
      1.56389     18.95992      5.38782        -0.001673     -0.057182      0.027516
      1.56278     17.27716      1.82778        -0.000152      0.053337     -0.049104
     -0.01110     15.11515      2.53467        -0.000383     -0.030877     -0.006605
      1.56159     20.35927      1.80435        -0.001392     -0.022656      0.001929
     -0.01085     17.99493      3.67225         0.000558     -0.026683      0.022430
      1.56492     16.23574      5.39441        -0.000775      0.054480      0.022527
     -0.01074     20.89426      4.47852         0.001969     -0.031424     -0.026656
 -----------------------------------------------------------------------------------
    total drift:                               -0.001122      0.012401     -0.001909
```

Its 38 atoms have −207.0273 eV, or −5.44809 eV each, and its largest force is 0.072 eV/Å. Those leftover forces are taken off the slab's, and the work that they do is added back to its energy, so that only the face moves the atoms.

The slab's point 1:

```
       N       E                     dE             d eps       ncg     rms          rms(c)
DAV:   1    -0.409645883494E+03   -0.40965E+03   -0.79219E+00  6810   0.126E+01    0.620E+00
DAV:   2    -0.410332001039E+03   -0.68612E+00   -0.22219E+01  8025   0.937E+00    0.913E+00
DAV:   3    -0.408926581744E+03    0.14054E+01   -0.11462E+01  7965   0.581E+00    0.364E+00
DAV:   4    -0.409008639301E+03   -0.82058E-01   -0.28124E-01  8235   0.187E+00    0.317E+00
DAV:   5    -0.408992006598E+03    0.16633E-01   -0.10553E-01  8565   0.139E+00    0.233E+00
DAV:   6    -0.408995830726E+03   -0.38241E-02   -0.10796E-01  8580   0.130E+00    0.122E+00
DAV:   7    -0.408987423917E+03    0.84068E-02   -0.63260E-02  8160   0.957E-01    0.602E-01
DAV:   8    -0.408986156876E+03    0.12670E-02   -0.10295E-02  7875   0.342E-01    0.192E-01
DAV:   9    -0.408985702020E+03    0.45486E-03   -0.22483E-03  8205   0.182E-01    0.126E-01
DAV:  10    -0.408985251826E+03    0.45019E-03   -0.72455E-04  7650   0.120E-01    0.811E-02
DAV:  11    -0.408985010628E+03    0.24120E-03   -0.64937E-04  7290   0.106E-01    0.534E-02
DAV:  12    -0.408984882588E+03    0.12804E-03   -0.26054E-04  7155   0.693E-02    0.348E-02
DAV:  13    -0.408984763416E+03    0.11917E-03   -0.14966E-04  6045   0.562E-02    0.313E-02
DAV:  14    -0.408984631527E+03    0.13189E-03   -0.29000E-04  6795   0.695E-02    0.200E-02
DAV:  15    -0.408984484817E+03    0.14671E-03   -0.29279E-04  6420   0.640E-02    0.194E-02
DAV:  16    -0.408984440029E+03    0.44787E-04   -0.21789E-04  6900   0.523E-02    0.133E-02
DAV:  17    -0.408984378815E+03    0.61214E-04   -0.13575E-04  6615   0.469E-02    0.100E-02
DAV:  18    -0.408984435351E+03   -0.56536E-04   -0.13269E-04  6540   0.328E-02    0.934E-03
DAV:  19    -0.408984460494E+03   -0.25143E-04   -0.10130E-05  5460   0.184E-02    0.828E-03
DAV:  20    -0.408984529698E+03   -0.69204E-04   -0.46056E-05  5445   0.273E-02    0.406E-03
DAV:  21    -0.408984577199E+03   -0.47501E-04   -0.20044E-05  6060   0.165E-02    0.339E-03
DAV:  22    -0.408984641077E+03   -0.63879E-04   -0.77152E-06  4995   0.151E-02    0.260E-03
DAV:  23    -0.408984701384E+03   -0.60307E-04   -0.12722E-05  5880   0.189E-02    0.202E-03
DAV:  24    -0.408984727729E+03   -0.26346E-04   -0.49390E-06  4950   0.158E-02    0.127E-03
DAV:  25    -0.408984770165E+03   -0.42436E-04   -0.75792E-06  4905   0.160E-02    0.998E-04
DAV:  26    -0.408984778591E+03   -0.84257E-05   -0.39140E-06  5130   0.168E-02
   1 F= -.40898478E+03 E0= -.40894436E+03  d E =-.808336E-01

  FREE ENERGIE OF THE ION-ELECTRON SYSTEM (eV)
  ---------------------------------------------------
  free  energy   TOTEN  =      -408.98477859 eV

  energy  without entropy=     -408.90394497  energy(sigma->0) =     -408.94436178

 dipolmoment           0.000000      0.000000      0.132719 electrons x Angstroem

 POSITION                                       TOTAL-FORCE (eV/Angst)
 -----------------------------------------------------------------------------------
      1.74634      5.40680      8.16392         0.001132     -0.013526     -0.001845
      1.26662      5.94030      7.97290        -0.000823      0.003967     -0.008501
      1.58492     13.72190      8.65817        -0.003604     -0.123927     -0.008461
      2.38843      2.49331      8.11822         0.005992      0.000700      0.000635
      2.89115      2.85276      8.53058        -0.003012     -0.005990      0.000593
     -0.25436     24.67771      8.33963        -0.011539     -0.020336     -0.017397
      0.11756     25.11440      8.81160         0.012339     -0.007630      0.019851
     -0.00759     20.19641      7.04735         0.023785     -0.060166      0.029159
      0.20821     12.60872     10.26973         0.202605     -0.000644      0.091131
      0.00110     19.61395      9.32046        -0.033996      0.050683      0.102122
      1.73530      9.79002      9.87442         0.010829      0.001936     -0.001495
     -0.48881     12.62549      9.98557        -0.205413     -0.096152     -0.075895
     -0.19306      7.34742      9.80398        -0.010585     -0.004053      0.009504
      1.56713     21.10653      9.60737        -0.002794      0.120124     -0.062832
      1.24133     10.34391      9.90418        -0.005284      0.007096     -0.001997
      0.21797      7.55953     10.38516        -0.000615     -0.005431      0.009713
      1.58143     14.59073     10.76761        -0.050956      0.025080      0.048308
      0.17479      4.71569     10.69883        -0.002488     -0.005781      0.005473
     -0.00379     16.18355     10.71397        -0.014880     -0.066486      0.072806
      1.41431      1.85256     10.97181        -0.004681      0.000914      0.003591
     -0.09318      4.11271     11.04125         0.004672      0.014546     -0.000341
      1.56487     24.31079     11.13039         0.001721      0.043455      0.034514
      1.06739      1.30445     11.33640         0.003103      0.008738      0.000414
      1.18421     12.59881     12.26919         0.021287     -0.027306      0.084488
      0.98902     11.88689     12.37770         0.030709     -0.005390      0.048094
     -0.41811      9.38973     12.40151         0.001208      0.004213      0.008556
     -0.01010     15.81184     12.58875         0.009690      0.033510      0.216595
     -0.00912     20.98552     12.67956        -0.000333     -0.039293     -0.226350
      0.02372      9.28657     12.99069        -0.001508     -0.002402      0.002520
      1.80326      6.02388     13.10031        -0.005582     -0.001297     -0.003771
      1.56346     23.09984     13.12184        -0.000143     -0.014175      0.001819
      1.34968      6.57384     13.31139         0.008378     -0.003726      0.000580
      1.56008     15.00460     13.50699        -0.002595      0.045089      0.091124
      2.38572      2.86788     13.59733         0.007295      0.002576     -0.004987
      2.81969      3.28536     14.03366        -0.009641     -0.021129     -0.014504
     -0.18522     25.00609     14.04023         0.006811      0.014615      0.004996
      1.26823      0.45109     14.36190        -0.011563     -0.026277     -0.003829
     -0.00793     22.25824     14.65694        -0.016762     -0.226992     -0.171050
      0.19844     13.44787     14.73482        -0.018996      0.048957      0.048760
     -0.00802     20.37951     14.98145        -0.004592     -0.009269     -0.039573
      1.81346     10.68273     15.19359         0.000731      0.004453     -0.015601
     -0.18947     13.58802     15.36953         0.034018     -0.035974     -0.054054
      0.21710      7.65853     15.66394         0.004885      0.015476      0.008908
      1.55887     22.06653     15.65024         0.010929     -0.041724      0.078397
      1.29653     10.97465     15.64084         0.001877      0.002082      0.011556
      0.68410      8.16888     15.93596        -0.013295     -0.009244     -0.013192
      1.55980     15.53946     15.97811         0.010221     -0.003816      0.039024
     -0.02322      4.91503     15.97250         0.009064      0.018645     -0.005689
     -0.02681     16.97700     16.26668         0.021979     -0.009203      0.043421
      1.61772      2.11777     16.59313        -0.008976     -0.003775     -0.000753
     -0.18400      4.49039     16.55910        -0.003807      0.001267      0.017678
      1.51868     24.18405     18.31529         0.029533     -0.035121      0.003901
      1.14630      1.68172     16.96737         0.009369     -0.007357      0.005178
      2.01090     13.62931     17.52037         0.035443     -0.041861      0.059635
      2.45169     13.14786     17.88247        -0.057178      0.025336     -0.016281
     -0.43349      9.98115     18.10619         0.026669      0.034013      0.024239
     -0.02930     16.63472     18.38129         0.023898     -0.101880     -0.093682
      1.57554     19.28943     18.99597        -0.021931      0.146764     -0.151738
     -0.02494     10.45340     18.51039        -0.018741     -0.037837     -0.023238
      1.53436     22.28130     19.74755         0.005944     -0.038296     -0.069328
      1.57610     16.76908      8.39436         0.019026     -0.067510      0.259747
      1.56452     22.89940     11.59917        -0.001959     -0.319852     -0.201127
      1.56389     18.95992     11.75079         0.014606      0.085471     -0.361176
      1.56674     17.96355     13.84107        -0.015684      0.297882      0.420246
      1.53144     22.68040     18.31196         0.017195      0.015892     -0.153916
      1.55820     19.69091     17.53535         0.015879     -0.205540     -0.202274
      1.57043     19.65244      8.12186        -0.009814      0.074857     -0.036415
      0.00512     14.64862      9.36723        -0.037115      0.467410     -0.333189
      1.56554     21.04567     13.81764        -0.001485     -0.022867     -0.038451
     -0.00715     15.80155     14.54795        -0.018843      0.128450     -0.339511
     -0.00571     17.89585     10.05645         0.009740      0.301014     -0.514831
     -0.01058     20.87699     10.82776         0.008989     -0.141760      0.426435
      1.56492     16.23574     11.75739         0.015606     -0.293070      0.463928
     -0.01283     18.72632     15.73750         0.003680     -0.028565     -0.036031
     -0.01493     21.58491     16.42303        -0.049955      0.122357      0.623461
      1.54875     16.99577     17.31294         0.000331      0.065063     -0.117798
 -----------------------------------------------------------------------------------
    total drift:                               -0.004754      0.004857      0.000949
```

The slab's point 2, which is its lowest:

```
       N       E                     dE             d eps       ncg     rms          rms(c)
DAV:   1    -0.398830905723E+03   -0.39883E+03   -0.79434E+02  7110   0.215E+02    0.742E+00
DAV:   2    -0.408891744892E+03   -0.10061E+02   -0.97807E+01  8100   0.322E+01    0.448E+00
DAV:   3    -0.409164061770E+03   -0.27232E+00   -0.71312E+00  8040   0.124E+01    0.317E+00
DAV:   4    -0.409181002192E+03   -0.16940E-01   -0.11129E+00  8580   0.408E+00    0.274E+00
DAV:   5    -0.409170448084E+03    0.10554E-01   -0.21654E-01  8460   0.174E+00    0.229E+00
DAV:   6    -0.409147821198E+03    0.22627E-01   -0.22348E-01  7965   0.179E+00    0.116E+00
DAV:   7    -0.409147286392E+03    0.53481E-03   -0.79117E-02  8370   0.964E-01    0.629E-01
DAV:   8    -0.409145689648E+03    0.15967E-02   -0.15071E-02  8220   0.527E-01    0.390E-01
DAV:   9    -0.409144299784E+03    0.13899E-02   -0.82650E-03  8385   0.380E-01    0.202E-01
DAV:  10    -0.409144345453E+03   -0.45669E-04   -0.23352E-03  8100   0.210E-01    0.110E-01
DAV:  11    -0.409144490156E+03   -0.14470E-03   -0.65524E-04  7815   0.108E-01    0.603E-02
DAV:  12    -0.409144623081E+03   -0.13292E-03   -0.21465E-04  7290   0.664E-02    0.322E-02
DAV:  13    -0.409144699574E+03   -0.76494E-04   -0.31072E-05  5760   0.369E-02    0.198E-02
DAV:  14    -0.409144791953E+03   -0.92378E-04   -0.79652E-05  6900   0.416E-02    0.105E-02
DAV:  15    -0.409144836138E+03   -0.44186E-04   -0.10690E-05  5160   0.224E-02    0.747E-03
DAV:  16    -0.409144890353E+03   -0.54215E-04   -0.96259E-06  5070   0.248E-02    0.461E-03
DAV:  17    -0.409144978748E+03   -0.88395E-04   -0.20135E-05  5565   0.231E-02    0.283E-03
DAV:  18    -0.409145036321E+03   -0.57573E-04   -0.11258E-05  5490   0.217E-02    0.261E-03
DAV:  19    -0.409145147696E+03   -0.11138E-03   -0.29506E-05  5955   0.214E-02    0.202E-03
DAV:  20    -0.409145182000E+03   -0.34304E-04   -0.65635E-06  5445   0.149E-02    0.159E-03
DAV:  21    -0.409145207142E+03   -0.25141E-04   -0.36643E-06  5085   0.151E-02    0.123E-03
DAV:  22    -0.409145220687E+03   -0.13546E-04   -0.37969E-06  5220   0.143E-02
   1 F= -.40914522E+03 E0= -.40910904E+03  d E =-.723630E-01

  FREE ENERGIE OF THE ION-ELECTRON SYSTEM (eV)
  ---------------------------------------------------
  free  energy   TOTEN  =      -409.14522069 eV

  energy  without entropy=     -409.07285764  energy(sigma->0) =     -409.10903916

 dipolmoment           0.000000      0.000000      0.146875 electrons x Angstroem

 POSITION                                       TOTAL-FORCE (eV/Angst)
 -----------------------------------------------------------------------------------
      1.73585      5.37392      8.13673        -0.002385     -0.005140      0.000322
      1.27469      5.92501      7.94913         0.001582     -0.000515     -0.002019
      1.56668     13.82134      8.53981         0.000029      0.009025      0.008810
      2.39382      2.46983      8.12191         0.000798     -0.003928     -0.001802
      2.89054      2.82301      8.54650         0.002144     -0.002950      0.004042
     -0.25057     24.61722      8.32683        -0.000903     -0.007316     -0.003531
      0.13446     25.01284      8.82488         0.001593     -0.017669      0.006768
     -0.00921     20.28733      7.03193        -0.004349      0.009311      0.013724
      0.23014     12.71195     10.18813        -0.025108      0.017144      0.000728
     -0.00901     19.71752      9.32078        -0.004681      0.018582      0.032456
      1.75142      9.82698      9.84986        -0.001033      0.009201     -0.002420
     -0.46363     12.67318      9.88445         0.025703      0.002649     -0.009119
     -0.22771      7.31903      9.86433        -0.008326     -0.002964      0.004606
      1.56316     21.21749      9.63020         0.001594      0.047521     -0.001339
      1.23986     10.35837      9.94069         0.004615     -0.003489      0.000116
      0.20427      7.53136     10.43004         0.000975     -0.001127      0.008904
      1.55202     14.66673     10.67115         0.001693      0.001909     -0.004232
      0.18085      4.71758     10.70756        -0.000316     -0.001716      0.001019
     -0.01061     16.24972     10.70075         0.002288      0.091548     -0.010632
      1.40994      1.85209     10.96715        -0.003561      0.001140      0.001824
     -0.09318      4.11271     11.04125         0.002153      0.007265      0.003412
      1.56487     24.31079     11.13039         0.001223      0.029568      0.012707
      1.06739      1.30445     11.33640         0.001656      0.006714      0.001625
      1.18421     12.59881     12.26919         0.015140     -0.021569      0.062612
      0.98902     11.88689     12.37770         0.023884      0.004423      0.028811
     -0.41811      9.38973     12.40151         0.001405      0.005121      0.009152
     -0.01010     15.81184     12.58875         0.001157      0.012801      0.121759
     -0.00912     20.98552     12.67956        -0.000953     -0.015688     -0.019604
      0.02372      9.28657     12.99069        -0.002514     -0.002504      0.002567
      1.80326      6.02388     13.10031        -0.005416     -0.000765     -0.003723
      1.56346     23.09984     13.12184        -0.000598      0.013457      0.036530
      1.34968      6.57384     13.31139         0.007667     -0.003385      0.000853
      1.56008     15.00460     13.50699        -0.000349      0.046663      0.045451
      2.38572      2.86788     13.59733         0.007152      0.003091     -0.003033
      2.81969      3.28536     14.03366        -0.008987     -0.018481     -0.012089
     -0.18522     25.00609     14.04023         0.006700      0.013865      0.004687
      1.26823      0.45109     14.36190        -0.011808     -0.024979     -0.004048
     -0.00793     22.25824     14.65694        -0.009425     -0.223603     -0.042645
      0.19844     13.44787     14.73482         0.013203      0.024783     -0.001170
     -0.00802     20.37951     14.98145        -0.004251      0.096112      0.008544
      1.81346     10.68273     15.19359        -0.003378      0.009289     -0.008302
     -0.19047     13.57671     15.36899         0.000318     -0.009373      0.005899
      0.18582      7.67711     15.67136        -0.004757      0.004288      0.000644
      1.56295     22.01653     15.67383        -0.003595      0.005272      0.006491
      1.33703     10.98278     15.67927         0.005384     -0.002607      0.003612
      0.66126      8.20394     15.89112        -0.003487      0.001721     -0.005967
      1.57139     15.51761     15.95622        -0.002804     -0.001314      0.004419
      0.01247      4.95118     16.00490         0.007794      0.006654      0.002527
     -0.00845     16.96745     16.22951         0.000241      0.030400      0.035365
      1.60833      2.09440     16.60061        -0.003821     -0.000676     -0.002241
     -0.18934      4.54338     16.59133        -0.003071      0.005607      0.004237
      1.56501     24.22341     18.32823        -0.002234      0.002402      0.002680
      1.16825      1.63999     16.99059         0.004299     -0.007259      0.005972
      1.93351     13.57028     17.64280        -0.001369      0.001869      0.010310
      2.37108     13.03729     17.92318        -0.017496     -0.011679      0.004192
     -0.41615      9.99985     18.08154         0.003106      0.002166     -0.001573
     -0.00903     16.48546     18.25863         0.007677     -0.023955      0.011077
      1.57054     19.38104     18.95705        -0.005201      0.023762     -0.018077
      0.02345     10.38981     18.53556         0.005428     -0.005398      0.002441
      1.55608     22.28489     19.71872         0.008002      0.004487      0.000529
      1.57195     16.89518      8.36309        -0.009750      0.026568      0.121013
      1.56452     22.89940     11.59917        -0.003049     -0.259290     -0.047353
      1.56389     18.95992     11.75079         0.007356      0.065566     -0.356222
      1.56674     17.96355     13.84107        -0.001742      0.215176      0.276347
      1.56347     22.72386     18.29723        -0.008311      0.018632      0.003166
      1.56656     19.66508     17.48093        -0.003057     -0.062751      0.071232
      1.56429     19.79848      8.11687         0.008899     -0.014107     -0.033716
     -0.01425     14.79289      9.23740        -0.013525      0.021456     -0.048288
      1.56554     21.04567     13.81764        -0.002029      0.042146      0.097635
     -0.00715     15.80155     14.54795         0.000985      0.050272     -0.565230
     -0.00709     17.98866     10.00357         0.003707     -0.102374     -0.130426
     -0.01176     20.88542     10.86758         0.004680     -0.007727      0.056342
      1.56492     16.23574     11.75739        -0.034440     -0.041726      0.272352
     -0.00798     18.71929     15.71049         0.001698     -0.039304      0.009755
     -0.01223     21.59982     16.46653         0.021161     -0.085668     -0.098544
      1.56536     16.95868     17.25156         0.006987      0.023373      0.007079
 -----------------------------------------------------------------------------------
    total drift:                               -0.001629     -0.001892      0.012377
```

The whole job in r²SCAN+rVV10, with the crystal's run, took 76 minutes on a machine with 60 CPU cores. For each point the relaxation's driver returned the following. Its force is the largest on a free atom, after the crystal's are taken off.

| Point | Energy (eV) | Work added back (eV) | Largest force (eV/Å) | Surface energy (J/m²) | Expected further fall (J/m²) | Electronic cycles |
| --- | --- | --- | --- | --- | --- | --- |
| 1 | −408.9444 | 0.0038 | 0.669 | 0.5174 | 0.0148 | 26 |
| 2 | −409.1090 | −0.0033 | 0.171 | 0.5000 | 0.0012 | 22 |

At the lowest point, γ = (E_slab + W − N e_crystal)/2A = (−409.1090 + (−0.0033) − 76 × (−5.44809))/(2 × 79.18) = 0.03121 eV/Å², or 0.500 J/m². PET-MAD gave 0.504. The largest force on a held atom is 0.57 eV/Å. The relaxation ends here, since a further step is expected to gain under 0.004 J/m².

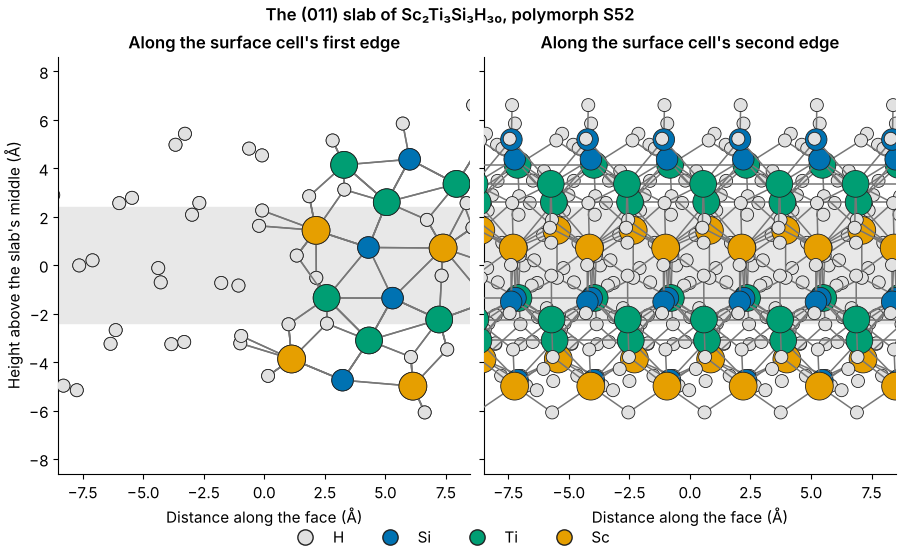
The (011) slab at its lowest point in DFT, seen edge on from two directions, with vacuum above and below. The grey band spans the atoms that were held where the crystal has them.

To test the thickness, the same cut is relaxed in PET-MAD with more repeats and a deeper skin of free atoms, in the cut's own symmetry. That is not the rearranged structure, so this test isn't counted in the error bar. It returned:

| Atoms | Thickness (Å) | Energy (eV) | Crystal's energy per atom (eV) | γ (J/m²) |
| --- | --- | --- | --- | --- |
| 76 | 11.32 | −326.4113 | −4.360318 | 0.5031 |
| 114 | 16.97 | −492.2462 | −4.360318 | 0.4887 |

Once relaxed it has H outermost. The atom that moved most is H 58, by 2.85 Å. The atoms are numbered in the order of VASP's output. In the table x and y lie in the face and z is the height above the slab's middle, all in Å. The move is from the atom's place in the crystal, and a positive outward move is away from the middle. Neighbours are counted out to the bonds' cutoffs.

| Atom | x | y | z | Move | Outward | Neighbours in the crystal, as cut and relaxed |
| --- | --- | --- | --- | --- | --- | --- |
| H 1 | 1.736 | 5.374 | −4.974 | 0.691 | −0.687 | 0, 0, 0 |
| H 2 | 1.275 | 5.925 | −5.162 | 0.299 | −0.288 | 0, 0, 0 |
| H 3 | 1.567 | 13.821 | −4.571 | 0.845 | −0.683 | 3, 2, 2 |
| H 4 | 2.394 | 2.470 | −4.989 | 0.337 | −0.175 | 0, 0, 0 |
| H 5 | 2.891 | 2.823 | −4.565 | 0.287 | −0.163 | 0, 0, 0 |
| H 6 | −0.251 | 24.617 | −4.784 | 0.310 | +0.063 | 0, 0, 0 |
| H 7 | 0.134 | 25.013 | −4.286 | 0.151 | −0.113 | 0, 0, 0 |
| H 8 | −0.009 | 20.287 | −6.079 | 2.356 | +1.975 | 3, 3, 2 |
| H 9 | 0.230 | 12.712 | −2.923 | 1.105 | −1.104 | 1, 1, 1 |
| H 10 | −0.009 | 19.718 | −3.790 | 0.027 | +0.010 | 4, 4, 4 |
| H 11 | 1.751 | 9.827 | −3.261 | 0.355 | −0.307 | 0, 0, 0 |
| H 12 | −0.464 | 12.673 | −3.227 | 0.377 | −0.175 | 1, 1, 1 |
| H 13 | −0.228 | 7.319 | −3.247 | 0.149 | −0.079 | 0, 0, 0 |
| H 14 | 1.563 | 21.217 | −3.481 | 0.395 | +0.352 | 3, 3, 3 |
| H 15 | 1.240 | 10.358 | −3.170 | 0.144 | +0.074 | 0, 0, 0 |
| H 16 | 0.204 | 7.531 | −2.681 | 0.230 | −0.212 | 0, 0, 0 |
| H 17 | 1.552 | 14.667 | −2.440 | 0.345 | −0.330 | 3, 3, 3 |
| H 18 | 0.181 | 4.718 | −2.404 | 0.101 | −0.061 | 0, 0, 0 |
| H 19 | −0.011 | 16.250 | −2.410 | 0.050 | −0.046 | 4, 4, 4 |
| H 20 | 1.410 | 1.852 | −2.144 | 0.045 | −0.037 | 0, 0, 0 |
| H 21 | −0.093 | 4.113 | −2.070 | held |  | 0, 0, 0 |
| H 22 | 1.565 | 24.311 | −1.981 | held |  | 1, 1, 1 |
| H 23 | 1.067 | 1.304 | −1.775 | held |  | 0, 0, 0 |
| H 24 | 1.184 | 12.599 | −0.842 | held |  | 0, 0, 0 |
| H 25 | 0.989 | 11.887 | −0.733 | held |  | 0, 0, 0 |
| H 26 | −0.418 | 9.390 | −0.710 | held |  | 0, 0, 0 |
| H 27 | −0.010 | 15.812 | −0.522 | held |  | 3, 3, 3 |
| H 28 | −0.009 | 20.986 | −0.432 | held |  | 3, 3, 3 |
| H 29 | 0.024 | 9.287 | −0.120 | held |  | 0, 0, 0 |
| H 30 | 1.803 | 6.024 | −0.011 | held |  | 0, 0, 0 |
| H 31 | 1.563 | 23.100 | 0.011 | held |  | 2, 2, 2 |
| H 32 | 1.350 | 6.574 | 0.200 | held |  | 0, 0, 0 |
| H 33 | 1.560 | 15.005 | 0.396 | held |  | 3, 3, 3 |
| H 34 | 2.386 | 2.868 | 0.486 | held |  | 0, 0, 0 |
| H 35 | 2.820 | 3.285 | 0.923 | held |  | 0, 0, 0 |
| H 36 | −0.185 | 25.006 | 0.929 | held |  | 0, 0, 0 |
| H 37 | 1.268 | 0.451 | 1.251 | held |  | 0, 0, 0 |
| H 38 | −0.008 | 22.258 | 1.546 | held |  | 3, 3, 3 |
| H 39 | 0.198 | 13.448 | 1.624 | held |  | 1, 1, 1 |
| H 40 | −0.008 | 20.380 | 1.870 | held |  | 4, 4, 4 |
| H 41 | 1.813 | 10.683 | 2.083 | held |  | 0, 0, 0 |
| H 42 | −0.190 | 13.577 | 2.258 | 0.018 | +0.009 | 1, 1, 1 |
| H 43 | 0.186 | 7.677 | 2.560 | 0.493 | +0.236 | 0, 0, 0 |
| H 44 | 1.563 | 22.017 | 2.563 | 0.294 | +0.041 | 3, 3, 3 |
| H 45 | 1.337 | 10.983 | 2.568 | 0.072 | +0.014 | 0, 0, 0 |
| H 46 | 0.661 | 8.204 | 2.780 | 0.368 | +0.023 | 0, 0, 0 |
| H 47 | 1.571 | 15.518 | 2.845 | 0.074 | −0.035 | 3, 3, 3 |
| H 48 | 0.012 | 4.951 | 2.894 | 0.533 | −0.292 | 0, 0, 0 |
| H 49 | −0.008 | 16.967 | 3.118 | 0.076 | −0.076 | 4, 4, 4 |
| H 50 | 1.608 | 2.094 | 3.490 | 0.464 | +0.021 | 0, 0, 0 |
| H 51 | −0.189 | 4.543 | 3.480 | 0.292 | −0.100 | 0, 0, 0 |
| H 52 | 1.565 | 24.223 | 5.217 | 1.730 | +1.548 | 1, 1, 1 |
| H 53 | 1.168 | 1.640 | 3.880 | 0.364 | +0.004 | 0, 0, 0 |
| H 54 | 1.934 | 13.570 | 4.532 | 0.845 | −0.277 | 0, 0, 0 |
| H 55 | 2.371 | 13.037 | 4.812 | 1.458 | −0.105 | 0, 0, 0 |
| H 56 | −0.416 | 10.000 | 4.970 | 0.082 | +0.030 | 0, 0, 0 |
| H 57 | −0.009 | 16.485 | 5.148 | 0.024 | +0.020 | 3, 2, 2 |
| H 58 | 1.571 | 19.381 | 5.846 | 2.850 | +0.627 | 3, 1, 1 |
| H 59 | 0.023 | 10.390 | 5.424 | 0.430 | −0.105 | 0, 0, 0 |
| H 60 | 1.556 | 22.285 | 6.608 | 1.775 | +0.947 | 2, 1, 1 |
| Si 61 | 1.572 | 16.895 | −4.748 | 0.419 | −0.172 | 7, 5, 5 |
| Si 62 | 1.565 | 22.899 | −1.512 | held |  | 5, 5, 5 |
| Si 63 | 1.564 | 18.960 | −1.360 | held |  | 7, 7, 7 |
| Si 64 | 1.567 | 17.964 | 0.730 | held |  | 7, 7, 7 |
| Si 65 | 1.563 | 22.724 | 5.186 | 1.357 | +1.048 | 5, 4, 4 |
| Si 66 | 1.567 | 19.665 | 4.370 | 0.082 | +0.080 | 7, 5, 6 |
| Sc 67 | 1.564 | 19.798 | −4.994 | 0.563 | +0.050 | 11, 6, 6 |
| Sc 68 | −0.014 | 14.793 | −3.874 | 0.468 | −0.340 | 10, 9, 9 |
| Sc 69 | 1.566 | 21.046 | 0.707 | held |  | 11, 11, 11 |
| Sc 70 | −0.007 | 15.802 | 1.437 | held |  | 10, 10, 10 |
| Ti 71 | −0.007 | 17.989 | −3.108 | 0.032 | +0.032 | 11, 11, 11 |
| Ti 72 | −0.012 | 20.885 | −2.243 | 0.028 | −0.026 | 12, 12, 11 |
| Ti 73 | 1.565 | 16.236 | −1.354 | held |  | 12, 12, 12 |
| Ti 74 | −0.008 | 18.719 | 2.599 | 0.045 | +0.025 | 11, 11, 11 |
| Ti 75 | −0.012 | 21.600 | 3.355 | 0.032 | −0.025 | 12, 12, 11 |
| Ti 76 | 1.565 | 16.959 | 4.140 | 0.160 | −0.156 | 12, 10, 10 |

These are the cut slab's bonds that have an atom within 2 Å of the outermost ones, with the same pairs of atoms after relaxing.

| Bond | Count | Mean and range as cut (Å) | Relaxed (Å) |
| --- | --- | --- | --- |
| Sc–H | 7 | 2.069 (1.94 to 2.16) | 1.992 (1.97 to 2.07) |
| Si–H | 2 | 1.512 (1.49 to 1.54) | 1.494 (1.49 to 1.50) |
| Si–Sc | 3 | 2.872 (2.77 to 3.08) | 2.817 (2.76 to 2.91) |
| Ti–H | 4 | 1.864 (1.83 to 1.96) | 2.857 (1.93 to 3.88) |
| Si–Ti | 4 | 2.594 (2.53 to 2.66) | 2.593 (2.52 to 2.66) |

No surface stress is taken from this slab, since a held atom is under more than 0.5 eV/Å or has lost a neighbour.

By Tersoff and Hamann's rule, an STM's current follows the density of the states between the Fermi level and the bias, at the tip. The tip is set to follow the density that those states have on average 2.5 Å above the outermost atom, or 8 times their largest near 5 Å if that is more. From VASP's partial densities the program returned:

| States | Window on the slab's zero (eV) | Levels in it | Density followed (e/Å³) | Lowest and highest tip (Å) | Corrugation (Å) |
| --- | --- | --- | --- | --- | --- |
| empty | −1.91 to −1.41 | 50 | 1.35e−05 | −1.06 and 2.42 | at least 3.48 |

The tip is kept between −2.0 and 5 Å. An image that rests on few levels depends on the k-mesh.

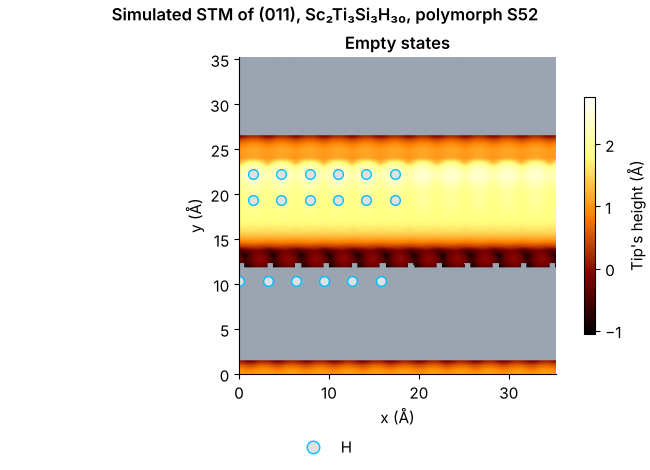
The (011) slab's upper side in a simulated constant-current STM, from its empty states within 0.5 eV of the Fermi level. Heights are from the outermost atom, and the atoms within 1.2 Å of that are marked in the left half. In the grey areas the tip came within 1.5 Å of an atom, or within 0.15 Å of its lowest allowed height, before it reached that current, and gaps of under about 1 Å between such areas are grey too.

### What the slabs give

| Face | DFT (J/m²) | PET-MAD (J/m²) | Ratio | 2γ in DFT (meV/Å²) |
| --- | --- | --- | --- | --- |
| (001) | 0.021 | 0.027 | 0.80 | 2.7 |
| (011) | 0.500 | 0.504 | 0.99 | 62.4 |

The errors of (001) in J/m² are 0.001 for further relaxation and 0.001 for the thickness, which combine as √(0.001² + 0.001²) = 0.001 (rounded up to 0.01). The errors of (011) in J/m² are 0.001 for further relaxation (rounded up to 0.01). The error bars cover further relaxation, and on (001) alone the thickness. They don't cover the mesh or the functional's own error.

The least work that parts the crystal along (001) is that of making two faces, 2γ = 0.043 J/m². A real crack takes more. Since that cut breaks no bond of the first shells, it is also the energy of peeling thick flakes apart there.

### Result

Of the 2 faces calculated in r²SCAN+rVV10, the lowest is (001) at 0.02 ± 0.01 J/m², with H outermost. Its cut breaks no bond of the crystal's first shells. Making two such faces takes 2γ = 0.04 J/m², or 3 meV/Å². Next comes (011) at 0.50 ± 0.01 J/m². PET-MAD gives 0.03 and 0.50 for these. The error bars cover further relaxation, and on (001) alone the thickness. They don't cover the mesh or the functional's own error. In PET-MAD the 12 faces run from 0.03 to 0.66 J/m².

By PET-MAD's energies the equilibrium crystal has the most area on (001) (91% of its area), (011) (5%) and (−1 2 5) (4%), with a mean of 0.07 J/m².

### Limits

The faces are clean, in vacuum and at 0 K, and have the crystal's own composition. A rearrangement that one shake missed, a reconstruction in a larger cell, another termination or adsorbed molecules could lower them. The relaxation of (011) ended with forces of up to 0.17 eV/Å. Its next step was expected to gain 0.001 J/m², and later ones could gain more. The two sides of (001) differ, so its energy is their mean. The two sides of (011) differ, so its energy is their mean. The shape lacks (201), which gave no usable slab and might take a share of it. In PET-MAD an atom moves over 2 Å on (0 1 −4), (0 1 −2), (014), (012), (0 1 −3), (010), (0 1 −8) and (0 1 −1), which may be a reaction. DFT didn't check that, and the ranking depends on it.

## Native point defects in polymorph S52 of Sc₂Ti₃Si₃H₃₀

### The set-up

The host is state S52. Its space group is P1, with 38 atoms in its smallest cell.

Each defect is put in a supercell of 114 atoms, whose edges are 6.51, 8.49 and 25.13 Å and whose angles are 92.1°, 83.4° and 103.1°. A defect lies 6.51 Å from its nearest image. The supercell's vectors are the rows (−1, −1, 0), (−2, 1, 0) and (0, 0, −1) in the small cell's. The cell is held at the perfect crystal's size and shape, as suits a dilute defect, and all the atoms move, with no symmetry imposed.

The energies are from VASP in r²SCAN+rVV10, with plane waves to 330 eV and lighter PAW datasets than the crystal's own relaxation had, as is usual for supercells. The supercell's k-mesh is 4×3×1, with a Gaussian smearing of 0.1 eV. The atoms are relaxed on it. A mesh with one more point along each axis then gives the energies that are used, and the difference measures their error. VASP's output for the small cell, with these settings, ended as follows.

```
       N       E                     dE             d eps       ncg     rms          rms(c)
...
DAV:   9    -0.195025256842E+03    0.58540E-02   -0.74563E-02 16430   0.975E-01    0.736E-01
DAV:  10    -0.195021170553E+03    0.40863E-02   -0.19607E-02 17970   0.587E-01    0.260E-01
DAV:  11    -0.195024198742E+03   -0.30282E-02   -0.11335E-02 16105   0.422E-01    0.535E-01
DAV:  12    -0.195021099484E+03    0.30993E-02   -0.47414E-03 15660   0.273E-01    0.213E-01
DAV:  13    -0.195021644736E+03   -0.54525E-03   -0.67991E-04 17385   0.881E-02    0.283E-01
DAV:  14    -0.195020581107E+03    0.10636E-02   -0.24923E-03 16150   0.182E-01    0.453E-02
DAV:  15    -0.195020605117E+03   -0.24011E-04   -0.44621E-04 17200   0.725E-02    0.436E-02
DAV:  16    -0.195020597428E+03    0.76891E-05   -0.52628E-05 13440   0.288E-02
   1 F= -.19502060E+03 E0= -.19500890E+03  d E =-.233971E-01

  free  energy   TOTEN  =      -195.02059743 eV
  energy  without entropy=     -194.99720033  energy(sigma->0) =     -195.00889888
```

The perfect supercell's runs took 30 min of wall time on 16 CPU cores. VASP's last iterations for it, and its energy in eV, were these.

```
       N       E                     dE             d eps       ncg     rms          rms(c)
...
DAV:   3    -0.585050747756E+03    0.13229E+01   -0.27506E+00  3912   0.618E+00    0.957E-01
DAV:   4    -0.585085769305E+03   -0.35022E-01   -0.18969E-01  3944   0.170E+00    0.895E-01
DAV:   5    -0.585076882479E+03    0.88868E-02   -0.58993E-02  3752   0.966E-01    0.448E-01
DAV:   6    -0.585074947325E+03    0.19352E-02   -0.12673E-02  3776   0.511E-01    0.219E-01
DAV:   7    -0.585075031822E+03   -0.84497E-04   -0.39261E-03  3832   0.264E-01    0.189E-01
DAV:   8    -0.585074837292E+03    0.19453E-03   -0.20502E-03  3416   0.181E-01
   1 F= -.58507484E+03 E0= -.58504836E+03  d E =-.529632E-01

  free  energy   TOTEN  =      -585.07483729 eV
  energy  without entropy=     -585.02187404  energy(sigma->0) =     -585.04835567
```

With the second sampling of k, which measures the error of the first, it gave this.

```
   1 F= -.58507583E+03 E0= -.58504693E+03  d E =-.577911E-01
```

With these settings the largest force in the small cell was 0.049 eV/Å, so its atoms were relaxed again, which left 0.072 eV/Å on a 11×6×2 mesh. All the work on the small cell took 7 min of wall time on 60 CPU cores. The perfect supercell's energy is −585.0484 eV, or −5.1320 eV per atom, against −195.0089/38 = −5.1318 from the small cell on that mesh. On the denser mesh the supercell's is −585.0469 eV, which is the one that the defects are compared with. The runs have no spin.

A defect's formation energy is

E_f = E_defect − E_perfect − Σ n_i μ_i,

where n_i atoms of element i are added from a reservoir at the chemical potential μ_i. With no gap to speak of in these runs, the electrons screen any charge, so only neutral cells are needed.

### The chemical potentials

The potentials must add up to the crystal's energy, and mustn't be so high that another phase would grow instead. From the competing phases that the structure search had relaxed in its learned potential, those that bound this region were picked, with the pure elements, and calculated with the supercells' settings. Each takes the form that that potential puts lowest at 0 K, or a nearly equal one, so molecular elements are solids or lone molecules with no thermal energy. A phase whose cell had already been relaxed in DFT, for the crystal's stability, keeps that cell, and only its atoms move.

VASP's last line for each phase is this, with the cell that it's for.

```
H2Ti1           1 F= -.21170366E+02 E0= -.21165597E+02  d E =-.953911E-02
Si4Ti2          1 F= -.63620683E+02 E0= -.63617215E+02  d E =-.693651E-02
Ti2             1 F= -.25398549E+02 E0= -.25394158E+02  d E =-.878273E-02
Sc2             1 F= -.22179520E+02 E0= -.22170399E+02  d E =-.182421E-01
Si2             1 F= -.17403130E+02 E0= -.17403130E+02  d E =-.161723E-09
H4              1 F= -.13595970E+02 E0= -.13595970E+02  d E =-.152886E-25
H18Sc6          1 F= -.14289253E+03 E0= -.14289253E+03  d E =-.407942E-48
```

A phase's energy is its E0 over its atoms, and its formation energy is that less the pure elements' in the same proportions. For the crystal that is −5.1318 − (0.0526 × (−11.0852) + 0.0789 × (−12.6971) + 0.0789 × (−8.7016) + 0.7895 × (−3.3990)) = −0.176 eV per atom.

| Phase | Space group | Energy (eV/atom) | Formation energy (eV/atom) | In the learned potential | Source |
|---|---|---|---|---|---|
| TiH₂ | I4/mmm | −7.0552 | −0.557 | −0.476 | DFT |
| TiSi₂ | Cmcm | −10.6029 | −0.569 | −0.496 | DFT |
| Ti | P6_3/mmc | −12.6971 | 0.000 | 0.000 | DFT |
| Sc | P6_3/mmc | −11.0852 | 0.000 | 0.000 | DFT |
| Si | Fd-3m | −8.7016 | 0.000 | 0.000 | DFT |
| H | P6_3/mmc | −3.3990 | 0.000 | 0.000 | DFT |
| ScH₃ | P6_3cm | −5.9539 | −0.633 | −0.546 | DFT |
| Sc₂Ti₃Si₃H₃₀ | P1 | −5.1318 | −0.176 |  | DFT |

With these settings the crystal lies 91 meV per atom above a mixture of TiH₂, TiSi₂, H and ScH₃, so no chemical potentials make it stable. A choice has to be made, and the one made here is to raise every other phase by those 91 meV per atom. The crystal then just touches that mixture, and the potentials can move only as far as the mixture's own can. This describes a metastable crystal that is kept from splitting, and a potential can exceed its pure element's by that much.

Writing Δμ for a potential less the pure element's, the crystal requires 0.0526 Δμ(Sc) + 0.0789 Δμ(Ti) + 0.0789 Δμ(Si) + 0.7895 Δμ(H) = −0.176 eV. The region's corners are these, in eV.

| Δμ(Sc) | Δμ(Ti) | Δμ(Si) | Phases that it touches |
|---|---|---|---|
| −2.44 | −1.58 | 0.07 | TiH₂, TiSi₂, H, ScH₃ |

So the neighbouring phases leave the potentials no room, and there is only one condition, fixed by those rival phases.

### Choosing each defect's site

The small cell has 38 distinct sites, and the widest corners of the atoms' Voronoi cells give 8 distinct voids. Its vectors are (3.149, 0.000, 0.002), (0.004, 5.692, −0.009) and (1.128, 2.697, 24.961) Å.

| Site | Fractional coordinates | In the small cell | Nearest atom (Å) |
|---|---|---|---|
| Sc1 | 0.198 0.929 0.436 | 1 |  |
| Sc2 | 0.775 0.012 0.224 | 1 |  |
| Ti1 | 0.238 0.240 0.327 | 1 |  |
| Ti2 | 0.709 0.466 0.405 | 1 |  |
| Ti3 | 0.278 0.494 0.216 | 1 |  |
| Si1 | 0.805 0.704 0.140 | 1 |  |
| Si2 | 0.748 0.573 0.297 | 1 |  |
| Si3 | 0.731 0.894 0.347 | 1 |  |
| H1 | 0.102 0.981 0.529 | 1 |  |
| H2 | 0.565 0.933 0.631 | 1 |  |
| H3 | 0.183 0.856 0.743 | 1 |  |
| H4 | 0.917 0.343 0.931 | 1 |  |
| H5 | 0.383 0.287 0.046 | 1 |  |
| H6 | 0.774 0.251 0.946 | 1 |  |
| H7 | 0.980 0.305 0.681 | 1 |  |
| H8 | 0.636 0.291 0.818 | 1 |  |
| H9 | 0.694 0.164 0.457 | 1 |  |
| H10 | 0.230 0.868 0.531 | 1 |  |
| H11 | 0.212 0.278 0.399 | 1 |  |
| H12 | 0.805 0.974 0.139 | 1 |  |
| H13 | 0.291 0.205 0.180 | 1 |  |
| H14 | 0.275 0.208 0.068 | 1 |  |
| H15 | 0.781 0.352 0.206 | 1 |  |
| H16 | 0.463 0.400 0.581 | 1 |  |
| H17 | 0.118 0.402 0.688 | 1 |  |
| H18 | 0.499 0.350 0.797 | 1 |  |
| H19 | 0.121 0.814 0.861 | 1 |  |
| H20 | 0.338 0.800 0.997 | 1 |  |
| H21 | 0.010 0.861 0.884 | 1 |  |
| H22 | 0.702 0.837 0.643 | 1 |  |
| H23 | 0.023 0.767 0.755 | 1 |  |
| H24 | 0.687 0.719 0.463 | 1 |  |
| H25 | 0.535 0.410 0.553 | 1 |  |
| H26 | 0.202 0.593 0.426 | 1 |  |
| H27 | 0.276 0.814 0.221 | 1 |  |
| H28 | 0.263 0.186 0.256 | 1 |  |
| H29 | 0.454 0.751 0.974 | 1 |  |
| H30 | 0.827 0.679 0.081 | 1 |  |
| void 1 | 0.827 0.016 0.026 | 1 | 2.16 |
| void 2 | 0.897 0.493 0.006 | 1 | 2.14 |
| void 3 | 0.618 0.562 0.870 | 1 | 2.13 |
| void 4 | 0.757 0.342 0.123 | 1 | 2.1 |
| void 5 | 0.682 0.097 0.746 | 1 | 2.1 |
| void 6 | 0.314 0.479 0.117 | 1 | 2.09 |
| void 7 | 0.055 0.386 0.499 | 1 | 2.09 |
| void 8 | 0.586 0.939 0.803 | 1 | 2.09 |

Every vacancy, interstitial and antisite was first relaxed, shaken and neutral, in the potential PET-MAD, with the far atoms held, and the lowest site of each kind went on to DFT. Cations and anions were put on one another's sites only where their electronegativities are close. The table gives the energy that it returned for each, in eV, with a star where the relaxation hadn't ended. The perfect supercell's was −491.453.

| Defect | Sites | Chosen |
|---|---|---|
| Sc vacancy | Sc1 −483.168; Sc2 −482.570 | Sc1 |
| Sc interstitial | void 1 −495.612*; void 2 −496.158*; void 3 −495.567*; void 4 −497.625*; void 5 −495.125*; void 6 −497.275*; void 7 −495.563*; void 8 −495.431* | void 4 |
| Sc-on-Ti antisite | Ti1 −488.580; Ti2 −489.930; Ti3 −489.376 | Ti2 |
| Sc-on-Si antisite | Si1 −490.856*; Si2 −489.822; Si3 −488.381 | Si1 |
| Ti vacancy | Ti1 −482.460; Ti2 −481.547; Ti3 −481.288* | Ti1 |
| Ti interstitial | void 1 −497.315*; void 2 −497.501*; void 3 −496.926*; void 4 −498.740*; void 5 −496.842*; void 6 −498.346*; void 7 −496.890*; void 8 −493.906* | void 4 |
| Ti-on-Sc antisite | Sc1 −492.846; Sc2 −492.797 | Sc1 |
| Ti-on-Si antisite | Si1 −492.122*; Si2 −492.218*; Si3 −491.964* | Si2 |
| Si vacancy | Si1 −481.611*; Si2 −484.319; Si3 −483.548 | Si2 |
| Si interstitial | void 1 −494.640*; void 2 −494.818*; void 3 −494.328*; void 4 −495.861*; void 5 −495.020*; void 6 −496.416*; void 7 −495.020*; void 8 −492.294* | void 6 |
| Si-on-Sc antisite | Sc1 −489.385*; Sc2 −488.007 | Sc1 |
| Si-on-Ti antisite | Ti1 −487.910; Ti2 −487.532; Ti3 −486.657* | Ti1 |
| Si-on-H antisite | H1 −492.276*; H2 −490.120*; H3 −490.326*; H4 −490.244*; H5 −490.633*; H6 −490.332*; H7 −490.104*; H8 −490.178*; H9 −491.463*; H10 −491.515*; H11 −490.808*; H12 −492.143*; H13 −491.521*; H14 −493.541*; H15 −492.276*; H16 −489.641*; H17 −490.296*; H18 −490.301*; H19 −490.235*; H20 −491.976*; H21 −490.292*; H22 −489.744*; H23 −489.672*; H24 −491.485*; H25 −492.266*; H26 −491.423; H27 −492.775; H28 −492.537*; H29 −491.679*; H30 −492.155* | H14 |
| H vacancy | H1 −486.961*; H2 −486.923*; H3 −484.827*; H4 −484.903*; H5 −484.836*; H6 −484.837*; H7 −486.822*; H8 −484.804*; H9 −486.804*; H10 −486.953*; H11 −486.809; H12 −487.192*; H13 −487.774; H14 −484.868*; H15 −487.726; H16 −487.891*; H17 −486.878*; H18 −484.830; H19 −484.850*; H20 −487.189*; H21 −484.887*; H22 −486.932*; H23 −484.908*; H24 −487.159; H25 −487.901*; H26 −487.106; H27 −487.349; H28 −487.141; H29 −487.005*; H30 −487.509 | H25 |
| H interstitial | void 1 −491.611*; void 2 −494.320*; void 3 −492.073*; void 4 −495.440; void 5 −492.110*; void 6 −495.438; void 7 −495.208; void 8 −492.181* | void 4 |
| H-on-Si antisite | Si1 −489.363*; Si2 −487.898; Si3 −487.839 | Si1 |

Together these 119 relaxations took 16 min of wall time on 60 CPU cores.

### The defects, one by one

Each energy's error bar adds these in quadrature, in this order: its change with the second sampling of k, and the energy that the optimiser still expected to gain, or that of the last three steps where a large force was left. The sum goes up to the next 0.01 eV, unless it's within 0.003 eV of the one below, and is never under 0.01 eV. In VASP's lines F is the free energy and E0 the energy without smearing, which is the one used, and the count of steps starts again whenever the program did.

#### The Sc vacancy, on site Sc1

##### Charge 0

VASP printed this energy after each step of the relaxation, in eV, and then these last iterations.

```
   1 F= -.57016090E+03 E0= -.57013062E+03  d E =-.605495E-01
   1 F= -.57039731E+03 E0= -.57036790E+03  d E =-.570397E+03
   2 F= -.57049710E+03 E0= -.57046846E+03  d E =-.570497E+03
   3 F= -.57055138E+03 E0= -.57052305E+03  d E =-.570551E+03
   4 F= -.57058132E+03 E0= -.57055283E+03  d E =-.570581E+03
   5 F= -.57059867E+03 E0= -.57057014E+03  d E =-.570599E+03
   6 F= -.57060445E+03 E0= -.57057610E+03  d E =-.570604E+03
   7 F= -.57060860E+03 E0= -.57058029E+03  d E =-.570609E+03
   8 F= -.57061058E+03 E0= -.57058226E+03  d E =-.570611E+03
   9 F= -.57061236E+03 E0= -.57058398E+03  d E =-.570612E+03
  10 F= -.57061372E+03 E0= -.57058550E+03  d E =-.570614E+03
  11 F= -.57061460E+03 E0= -.57058654E+03  d E =-.570615E+03
  12 F= -.57061573E+03 E0= -.57058779E+03  d E =-.570616E+03
  13 F= -.57061688E+03 E0= -.57058902E+03  d E =-.570617E+03
  14 F= -.57061785E+03 E0= -.57059006E+03  d E =-.570618E+03
  15 F= -.57061865E+03 E0= -.57059090E+03  d E =-.570619E+03
  16 F= -.57061927E+03 E0= -.57059146E+03  d E =-.570619E+03
  17 F= -.57061906E+03 E0= -.57059111E+03  d E =-.570619E+03
   1 F= -.57061975E+03 E0= -.57059177E+03  d E =-.559580E-01

       N       E                     dE             d eps       ncg     rms          rms(c)
DAV:   1    -0.570639144602E+03   -0.57064E+03   -0.38150E-01  2640   0.403E+00    0.931E-01
DAV:   2    -0.570625759118E+03    0.13385E-01   -0.82688E-02  2976   0.170E+00    0.587E-01
DAV:   3    -0.570627096165E+03   -0.13370E-02   -0.31285E-02  3408   0.116E+00    0.647E-01
DAV:   4    -0.570619967909E+03    0.71283E-02   -0.15455E-02  3352   0.736E-01    0.218E-01
DAV:   5    -0.570619794668E+03    0.17324E-03   -0.34234E-03  3528   0.315E-01    0.138E-01
DAV:   6    -0.570619746904E+03    0.47764E-04   -0.93953E-04  3024   0.167E-01
   1 F= -.57061975E+03 E0= -.57059177E+03  d E =-.559580E-01

  free  energy   TOTEN  =      -570.61974690 eV
  energy  without entropy=     -570.56378886  energy(sigma->0) =     -570.59176788
```

It started from PET-MAD's structure, slightly shaken. In 19 steps F fell by 0.46 eV, E0 ended at −570.5918 eV, and the largest force ended at 0.039 eV/Å. The relaxation and the second sampling of k took 59 min of wall time on 16 CPU cores.

Its atoms are H 1 to 90, Si 91 to 99, Sc 100 to 104 and Ti 105 to 113. These are the relaxed atoms nearest to the defect, and any others that moved far.

| Atom | From the defect (Å) | Offset x, y, z (Å) | Moved (Å) |
|---|---|---|---|
| H84 | 1.89 | 1.44 −1.19 0.26 | 0.41 |
| H54 | 1.97 | −1.50 −1.20 0.42 | 0.25 |
| H41 | 2.17 | −0.02 1.97 −0.91 | 0.12 |
| H86 | 2.21 | 0.00 −2.20 0.12 | 0.44 |
| H61 | 2.28 | −0.08 0.50 2.22 | 0.15 |
| H39 | 2.50 | 1.82 1.60 0.59 | 0.33 |
| Si96 | 2.54 | −1.23 −0.54 −2.15 | 0.37 |
| H9 | 2.66 | −1.90 1.76 0.61 | 0.51 |
| H70 | 2.69 | 0.00 −0.08 2.69 | 0.40 |
| Si99 | 2.73 | 1.41 −0.48 −2.28 | 0.17 |
| Sc102 | 3.01 | −3.01 0.09 −0.02 | 0.17 |
| Sc100 | 3.02 | 3.02 0.06 −0.04 | 0.15 |
| Ti108 | 3.09 | −0.02 1.51 −2.70 | 0.08 |
| Ti112 | 3.17 | 1.51 −2.68 −0.75 | 0.09 |
| H1 | 3.50 | 2.70 0.29 2.21 | 0.35 |
| H31 | 3.81 | −3.04 0.43 2.25 | 0.33 |

E_defect − E_perfect = −570.5918 − (−585.0484) = 14.457 eV.

With the second sampling of k the same atoms gave this.

```
   1 F= -.57060181E+03 E0= -.57056852E+03  d E =-.665877E-01
```

There the difference is −570.5685 − (−585.0469) = 14.478 eV, which is the one used, as that mesh is denser. The error bar is √(0.022² + 0.001²), which is rounded to 0.02 eV.

Against the pure elements, E_f = 14.478 + (−11.085) = 3.39 ± 0.02 eV. It becomes 3.39 + (−2.44) = 0.95 eV when fixed by the rival phases.

#### The Sc interstitial, from void 4

##### Charge 0

VASP printed this energy after each step of the relaxation, in eV, and then these last iterations.

```
   1 F= -.59625107E+03 E0= -.59621348E+03  d E =-.751734E-01
   1 F= -.59643287E+03 E0= -.59639793E+03  d E =-.596433E+03
   2 F= -.59657882E+03 E0= -.59654391E+03  d E =-.596579E+03
   3 F= -.59662784E+03 E0= -.59659276E+03  d E =-.596628E+03
   4 F= -.59665925E+03 E0= -.59662470E+03  d E =-.596659E+03
   5 F= -.59667392E+03 E0= -.59664004E+03  d E =-.596674E+03
   6 F= -.59668149E+03 E0= -.59664782E+03  d E =-.596681E+03
   7 F= -.59668731E+03 E0= -.59665378E+03  d E =-.596687E+03
   8 F= -.59669372E+03 E0= -.59666050E+03  d E =-.596694E+03
   9 F= -.59670166E+03 E0= -.59666901E+03  d E =-.596702E+03
  10 F= -.59670800E+03 E0= -.59667594E+03  d E =-.596708E+03
  11 F= -.59671342E+03 E0= -.59668180E+03  d E =-.596713E+03
  12 F= -.59671984E+03 E0= -.59668870E+03  d E =-.596720E+03
  13 F= -.59672854E+03 E0= -.59669818E+03  d E =-.596729E+03
  14 F= -.59673970E+03 E0= -.59671012E+03  d E =-.596740E+03
  15 F= -.59674873E+03 E0= -.59671974E+03  d E =-.596749E+03
  16 F= -.59675224E+03 E0= -.59672318E+03  d E =-.596752E+03
  17 F= -.59676260E+03 E0= -.59673332E+03  d E =-.596763E+03
  18 F= -.59676535E+03 E0= -.59673619E+03  d E =-.596765E+03
  19 F= -.59676842E+03 E0= -.59673910E+03  d E =-.596768E+03
  20 F= -.59677289E+03 E0= -.59674356E+03  d E =-.596773E+03
  21 F= -.59677715E+03 E0= -.59674774E+03  d E =-.596777E+03
  22 F= -.59677993E+03 E0= -.59675049E+03  d E =-.596780E+03
  23 F= -.59678301E+03 E0= -.59675349E+03  d E =-.596783E+03
  24 F= -.59678550E+03 E0= -.59675571E+03  d E =-.596786E+03
   1 F= -.59678705E+03 E0= -.59675731E+03  d E =-.594866E-01

       N       E                     dE             d eps       ncg     rms          rms(c)
...
DAV:   2    -0.597434759104E+03   -0.53153E+00   -0.39564E+00  4056   0.643E+00    0.517E+00
DAV:   3    -0.596773923419E+03    0.66084E+00   -0.18863E+00  4024   0.404E+00    0.615E-01
DAV:   4    -0.596791682798E+03   -0.17759E-01   -0.10201E-01  4056   0.136E+00    0.581E-01
DAV:   5    -0.596788296244E+03    0.33866E-02   -0.27723E-02  3928   0.799E-01    0.353E-01
DAV:   6    -0.596787259277E+03    0.10370E-02   -0.70750E-03  3776   0.361E-01    0.202E-01
DAV:   7    -0.596787052496E+03    0.20678E-03   -0.20658E-03  3424   0.220E-01
   1 F= -.59678705E+03 E0= -.59675731E+03  d E =-.594866E-01

  free  energy   TOTEN  =      -596.78705250 eV
  energy  without entropy=     -596.72756591  energy(sigma->0) =     -596.75730920
```

It started from PET-MAD's structure, slightly shaken. In 26 steps F fell by 0.54 eV, E0 ended at −596.7573 eV, and the largest force ended at 0.074 eV/Å. The relaxation and the second sampling of k took 79 min of wall time on 16 CPU cores.

Its atoms are H 1 to 90, Si 91 to 99, Sc 100 to 106 and Ti 107 to 115. These are the relaxed atoms nearest to the defect, and any others that moved far.

| Atom | From the defect (Å) | Offset x, y, z (Å) | Moved (Å) |
|---|---|---|---|
| Sc106 (the defect's) | 0.00 | 0.00 0.00 0.00 |  |
| H90 | 1.94 | −0.01 1.66 −1.00 | 0.33 |
| H75 | 1.97 | 0.19 0.41 1.91 | 0.21 |
| H13 | 1.98 | 1.78 0.69 0.50 | 1.48 |
| H12 | 1.98 | 0.68 −1.68 0.79 | 0.74 |
| H73 | 2.00 | −1.45 −0.45 1.31 | 0.15 |
| H5 | 2.19 | 1.04 0.03 −1.93 | 0.82 |
| H14 | 2.21 | 1.16 −0.71 −1.74 | 0.49 |
| H65 | 2.28 | −1.52 0.06 −1.70 | 0.47 |
| H74 | 2.34 | −1.73 −0.63 −1.44 | 0.14 |
| Si97 | 2.61 | −0.43 2.56 0.33 | 0.58 |
| Ti115 | 3.07 | −1.47 1.43 2.29 | 0.15 |
| Ti109 | 3.12 | 1.69 1.47 2.16 | 0.27 |
| Sc105 | 3.15 | 0.09 −1.47 2.78 | 0.22 |
| H30 | 3.21 | 0.17 −3.06 −0.95 | 0.66 |
| Si91 | 3.27 | 0.31 −3.21 0.54 | 0.33 |
| H72 | 3.86 | −0.37 3.81 −0.50 | 1.02 |
| H20 | 4.06 | 1.39 2.50 −2.88 | 0.30 |
| H80 | 4.29 | −1.56 2.74 −2.91 | 0.35 |
| H44 | 4.37 | 4.19 −0.25 −1.21 | 0.65 |
| H87 | 4.55 | −1.45 3.14 2.96 | 0.50 |
| H35 | 4.56 | 4.16 0.08 −1.88 | 0.87 |
| H89 | 4.62 | −1.42 2.52 −3.61 | 0.45 |
| H29 | 4.63 | 1.86 2.45 −3.46 | 0.41 |

E_defect − E_perfect = −596.7573 − (−585.0484) = −11.709 eV.

With the second sampling of k the same atoms gave this.

```
   1 F= -.59678267E+03 E0= -.59675232E+03  d E =-.607041E-01
```

There the difference is −596.7523 − (−585.0469) = −11.705 eV, which is the one used, as that mesh is denser. The error bar is √(0.004² + 0.002²), which is rounded to 0.01 eV.

Against the pure elements, E_f = −11.705 − (−11.085) = −0.62 ± 0.01 eV. It becomes −0.62 − (−2.44) = 1.82 eV when fixed by the rival phases.

#### The Sc-on-Ti antisite, on site Ti2

##### Charge 0

VASP printed this energy after each step of the relaxation, in eV, and then these last iterations.

```
   1 F= -.58386312E+03 E0= -.58382669E+03  d E =-.728644E-01
   1 F= -.58395320E+03 E0= -.58391955E+03  d E =-.583953E+03
   2 F= -.58398329E+03 E0= -.58395015E+03  d E =-.583983E+03
   3 F= -.58399307E+03 E0= -.58396008E+03  d E =-.583993E+03
   4 F= -.58399824E+03 E0= -.58396565E+03  d E =-.583998E+03
   5 F= -.58400207E+03 E0= -.58397018E+03  d E =-.584002E+03
   6 F= -.58400379E+03 E0= -.58397235E+03  d E =-.584004E+03
   7 F= -.58400554E+03 E0= -.58397440E+03  d E =-.584006E+03
   8 F= -.58400696E+03 E0= -.58397619E+03  d E =-.584007E+03
   9 F= -.58400859E+03 E0= -.58397793E+03  d E =-.584009E+03
  10 F= -.58401028E+03 E0= -.58398046E+03  d E =-.584010E+03
  11 F= -.58401176E+03 E0= -.58398218E+03  d E =-.584012E+03
  12 F= -.58401047E+03 E0= -.58398139E+03  d E =-.584010E+03
  13 F= -.58401377E+03 E0= -.58398491E+03  d E =-.584014E+03
  14 F= -.58401484E+03 E0= -.58398660E+03  d E =-.584015E+03
  15 F= -.58401556E+03 E0= -.58398765E+03  d E =-.584016E+03
  16 F= -.58401613E+03 E0= -.58398850E+03  d E =-.584016E+03
  17 F= -.58401656E+03 E0= -.58398920E+03  d E =-.584017E+03
  18 F= -.58401705E+03 E0= -.58398972E+03  d E =-.584017E+03
   1 F= -.58401804E+03 E0= -.58399051E+03  d E =-.550622E-01

       N       E                     dE             d eps       ncg     rms          rms(c)
...
DAV:   3    -0.584019838458E+03    0.40419E+00   -0.99200E-01  3928   0.363E+00    0.750E-01
DAV:   4    -0.584027385907E+03   -0.75474E-02   -0.10514E-01  4096   0.125E+00    0.770E-01
DAV:   5    -0.584020677373E+03    0.67085E-02   -0.42047E-02  3832   0.790E-01    0.419E-01
DAV:   6    -0.584018432970E+03    0.22444E-02   -0.10564E-02  3872   0.409E-01    0.198E-01
DAV:   7    -0.584018239574E+03    0.19340E-03   -0.36038E-03  3672   0.241E-01    0.159E-01
DAV:   8    -0.584018040172E+03    0.19940E-03   -0.22662E-03  3352   0.188E-01
   1 F= -.58401804E+03 E0= -.58399051E+03  d E =-.550622E-01

  free  energy   TOTEN  =      -584.01804017 eV
  energy  without entropy=     -583.96297800  energy(sigma->0) =     -583.99050909
```

It started from PET-MAD's structure, slightly shaken. In 20 steps F fell by 0.15 eV, E0 ended at −583.9905 eV, and the largest force ended at 0.047 eV/Å. The relaxation and the second sampling of k took 56 min of wall time on 16 CPU cores.

Its atoms are H 1 to 90, Si 91 to 99, Sc 100 to 106 and Ti 107 to 114. These are the relaxed atoms nearest to the defect, and any others that moved far.

| Atom | From the defect (Å) | Offset x, y, z (Å) | Moved (Å) |
|---|---|---|---|
| Sc106 (the defect's) | 0.00 | 0.00 0.00 0.00 | 0.16 |
| H26 | 1.92 | 1.68 0.73 0.60 | 0.23 |
| H86 | 1.96 | −1.71 0.74 0.62 | 0.28 |
| H71 | 2.01 | −1.60 −1.16 −0.36 | 0.08 |
| H11 | 2.03 | 1.67 −1.11 −0.33 | 0.07 |
| H69 | 2.11 | 0.01 −1.71 1.23 | 0.16 |
| H84 | 2.17 | 0.01 1.69 1.36 | 0.13 |
| Si99 | 2.78 | 0.01 2.26 −1.63 | 0.02 |
| Si98 | 2.91 | 0.03 0.29 −2.89 | 0.05 |
| Ti113 | 3.07 | −1.55 −1.54 −2.14 | 0.05 |
| Ti107 | 3.08 | 1.63 −1.54 −2.11 | 0.05 |
| Ti111 | 3.16 | −3.15 −0.09 −0.21 | 0.10 |
| Sc100 | 3.20 | 1.61 2.69 0.64 | 0.03 |
| Ti108 | 3.20 | 3.20 0.01 −0.12 | 0.05 |
| H54 | 3.97 | −3.15 1.89 1.51 | 0.38 |

E_defect − E_perfect = −583.9905 − (−585.0484) = 1.058 eV.

With the second sampling of k the same atoms gave this.

```
   1 F= -.58401400E+03 E0= -.58398793E+03  d E =-.521346E-01
```

There the difference is −583.9879 − (−585.0469) = 1.059 eV, which is the one used, as that mesh is denser. The error bar is √(0.001² + 0.001²), which is rounded to 0.01 eV.

Against the pure elements, E_f = 1.059 − (−11.085) + (−12.697) = −0.55 ± 0.01 eV. It becomes −0.55 − (−2.44) + (−1.58) = 0.31 eV when fixed by the rival phases.

#### The Sc-on-Si antisite, on site Si1

##### Charge 0

VASP printed this energy after each step of the relaxation, in eV, and then these last iterations.

```
   1 F= -.58710278E+03 E0= -.58706480E+03  d E =-.759492E-01
   1 F= -.58715023E+03 E0= -.58711424E+03  d E =-.587150E+03
   2 F= -.58736345E+03 E0= -.58732813E+03  d E =-.587363E+03
   3 F= -.58740454E+03 E0= -.58736960E+03  d E =-.587405E+03
   4 F= -.58747297E+03 E0= -.58743856E+03  d E =-.587473E+03
   5 F= -.58751051E+03 E0= -.58747698E+03  d E =-.587511E+03
   6 F= -.58756230E+03 E0= -.58752952E+03  d E =-.587562E+03
   7 F= -.58762685E+03 E0= -.58759479E+03  d E =-.587627E+03
   8 F= -.58769346E+03 E0= -.58766157E+03  d E =-.587693E+03
   9 F= -.58774187E+03 E0= -.58770992E+03  d E =-.587742E+03
  10 F= -.58771830E+03 E0= -.58768713E+03  d E =-.587718E+03
  11 F= -.58778510E+03 E0= -.58775362E+03  d E =-.587785E+03
  12 F= -.58780359E+03 E0= -.58777269E+03  d E =-.587804E+03
  13 F= -.58782983E+03 E0= -.58779876E+03  d E =-.587830E+03
  14 F= -.58784601E+03 E0= -.58781500E+03  d E =-.587846E+03
  15 F= -.58784966E+03 E0= -.58781869E+03  d E =-.587850E+03
  16 F= -.58786047E+03 E0= -.58782936E+03  d E =-.587860E+03
  17 F= -.58786335E+03 E0= -.58783221E+03  d E =-.587863E+03
  18 F= -.58786644E+03 E0= -.58783531E+03  d E =-.587866E+03
  19 F= -.58786868E+03 E0= -.58783747E+03  d E =-.587869E+03
   1 F= -.58787124E+03 E0= -.58784001E+03  d E =-.624698E-01

       N       E                     dE             d eps       ncg     rms          rms(c)
...
DAV:   3    -0.587864267723E+03    0.94293E+00   -0.13943E+00  3984   0.535E+00    0.963E-01
DAV:   4    -0.587879683287E+03   -0.15416E-01   -0.16759E-01  4040   0.192E+00    0.737E-01
DAV:   5    -0.587874924215E+03    0.47591E-02   -0.45169E-02  4048   0.111E+00    0.550E-01
DAV:   6    -0.587872126955E+03    0.27973E-02   -0.14196E-02  3872   0.638E-01    0.325E-01
DAV:   7    -0.587871343246E+03    0.78371E-03   -0.37850E-03  3720   0.320E-01    0.185E-01
DAV:   8    -0.587871244234E+03    0.99012E-04   -0.15945E-03  3576   0.208E-01
   1 F= -.58787124E+03 E0= -.58784001E+03  d E =-.624698E-01

  free  energy   TOTEN  =      -587.87124423 eV
  energy  without entropy=     -587.80877444  energy(sigma->0) =     -587.84000934
```

It started from PET-MAD's structure, slightly shaken. In 21 steps F fell by 0.77 eV, E0 ended at −587.8400 eV, and the largest force ended at 0.121 eV/Å. The relaxation and the second sampling of k took 48 min of wall time on 16 CPU cores.

Its atoms are H 1 to 90, Si 91 to 98, Sc 99 to 105 and Ti 106 to 114. These are the relaxed atoms nearest to the defect, and any others that moved far.

| Atom | From the defect (Å) | Offset x, y, z (Å) | Moved (Å) |
|---|---|---|---|
| Sc103 (the defect's) | 0.00 | 0.00 0.00 0.00 | 0.92 |
| H90 | 1.86 | 0.25 0.52 −1.76 | 0.84 |
| H75 | 1.96 | −0.01 0.53 1.89 | 1.60 |
| H72 | 2.01 | 0.03 1.98 0.34 | 0.36 |
| H5 | 2.19 | 1.15 −1.11 −1.50 | 0.99 |
| H13 | 2.20 | 1.11 −1.43 1.26 | 0.74 |
| H65 | 2.23 | −1.08 −1.00 −1.67 | 0.94 |
| H73 | 2.25 | −1.19 −1.48 1.22 | 0.67 |
| H14 | 2.27 | 1.22 −1.66 −0.97 | 0.69 |
| H74 | 2.30 | −1.41 −1.43 −1.13 | 0.89 |
| Ti108 | 3.01 | 1.63 −0.15 2.52 | 0.15 |
| Ti114 | 3.01 | −1.63 −0.18 2.53 | 0.15 |
| Si91 | 3.24 | 3.11 0.72 0.54 | 0.08 |
| Si94 | 3.30 | −3.13 0.83 0.61 | 0.13 |
| Sc102 | 3.46 | −0.03 2.62 2.25 | 0.37 |
| H89 | 3.71 | −1.28 1.01 −3.34 | 0.51 |
| H20 | 3.89 | 1.71 0.87 −3.38 | 0.37 |
| H44 | 4.17 | −1.55 3.68 −1.20 | 0.32 |
| H80 | 4.30 | −1.93 1.06 −3.69 | 0.70 |
| H35 | 4.41 | −1.72 3.59 −1.92 | 0.39 |
| H64 | 4.57 | 0.19 −1.58 −4.28 | 0.50 |
| H29 | 4.60 | 2.18 0.85 −3.96 | 0.52 |

E_defect − E_perfect = −587.8400 − (−585.0484) = −2.792 eV.

With the second sampling of k the same atoms gave this.

```
   1 F= -.58786777E+03 E0= -.58783234E+03  d E =-.708653E-01
```

There the difference is −587.8323 − (−585.0469) = −2.785 eV, which is the one used, as that mesh is denser. The error bar is √(0.006² + 0.008²), which is rounded to 0.01 eV.

Against the pure elements, E_f = −2.785 − (−11.085) + (−8.702) = −0.40 ± 0.01 eV. It becomes −0.40 − (−2.44) + (0.07) = 2.11 eV when fixed by the rival phases.

#### The Ti vacancy, on site Ti1

##### Charge 0

VASP printed this energy after each step of the relaxation, in eV, and then these last iterations.

```
   1 F= -.57006465E+03 E0= -.57002837E+03  d E =-.725546E-01
   1 F= -.57020599E+03 E0= -.57016957E+03  d E =-.570206E+03
   2 F= -.57026543E+03 E0= -.57022888E+03  d E =-.570265E+03
   3 F= -.57028429E+03 E0= -.57024755E+03  d E =-.570284E+03
   4 F= -.57030192E+03 E0= -.57026523E+03  d E =-.570302E+03
   5 F= -.57031017E+03 E0= -.57027353E+03  d E =-.570310E+03
   6 F= -.57031612E+03 E0= -.57027945E+03  d E =-.570316E+03
   7 F= -.57031907E+03 E0= -.57028226E+03  d E =-.570319E+03
   8 F= -.57032080E+03 E0= -.57028396E+03  d E =-.570321E+03
   9 F= -.57032244E+03 E0= -.57028560E+03  d E =-.570322E+03
  10 F= -.57032324E+03 E0= -.57028636E+03  d E =-.570323E+03
  11 F= -.57032386E+03 E0= -.57028694E+03  d E =-.570324E+03
  12 F= -.57032343E+03 E0= -.57028635E+03  d E =-.570323E+03
  13 F= -.57032446E+03 E0= -.57028743E+03  d E =-.570324E+03
  14 F= -.57032098E+03 E0= -.57028417E+03  d E =-.570321E+03
   1 F= -.57032480E+03 E0= -.57028786E+03  d E =-.738817E-01

       N       E                     dE             d eps       ncg     rms          rms(c)
...
DAV:   5    -0.570325937786E+03    0.38145E-02   -0.39799E-02  3496   0.976E-01    0.464E-01
DAV:   6    -0.570325832354E+03    0.10543E-03   -0.12051E-02  3432   0.545E-01    0.361E-01
DAV:   7    -0.570325238772E+03    0.59358E-03   -0.43697E-03  3448   0.358E-01    0.253E-01
DAV:   8    -0.570325028684E+03    0.21009E-03   -0.22701E-03  3400   0.238E-01    0.158E-01
DAV:   9    -0.570324773777E+03    0.25491E-03   -0.71304E-04  3008   0.161E-01    0.409E-02
DAV:  10    -0.570324796830E+03   -0.23053E-04   -0.16489E-04  1528   0.648E-02
   1 F= -.57032480E+03 E0= -.57028786E+03  d E =-.738817E-01

  free  energy   TOTEN  =      -570.32479683 eV
  energy  without entropy=     -570.25091513  energy(sigma->0) =     -570.28785598
```

It started from PET-MAD's structure, slightly shaken. In 16 steps F fell by 0.26 eV, E0 ended at −570.2879 eV, and the largest force ended at 0.030 eV/Å. The relaxation and the second sampling of k took 61 min of wall time on 16 CPU cores.

Its atoms are H 1 to 90, Si 91 to 99, Sc 100 to 105 and Ti 106 to 113. These are the relaxed atoms nearest to the defect, and any others that moved far.

| Atom | From the defect (Å) | Offset x, y, z (Å) | Moved (Å) |
|---|---|---|---|
| H88 | 1.82 | 0.01 −0.50 −1.75 | 0.03 |
| H71 | 1.93 | 0.01 0.48 1.87 | 0.11 |
| Si95 | 2.23 | −1.25 1.75 −0.60 | 0.36 |
| Si93 | 2.25 | 1.26 −1.83 0.39 | 0.34 |
| Si99 | 2.30 | −1.35 −1.81 0.40 | 0.26 |
| Si98 | 2.30 | 1.33 1.77 −0.61 | 0.29 |
| Ti112 | 2.97 | 1.56 1.54 2.00 | 0.07 |
| Ti110 | 2.97 | −1.54 1.56 2.00 | 0.08 |
| Ti113 | 2.98 | 0.01 1.08 −2.77 | 0.05 |
| Ti106 | 3.05 | 3.05 −0.01 −0.01 | 0.10 |
| Sc100 | 3.06 | −0.02 −1.36 2.74 | 0.12 |
| Ti109 | 3.08 | −3.08 0.07 0.00 | 0.10 |
| H86 | 3.23 | 0.02 2.48 2.07 | 0.47 |
| H45 | 3.39 | −1.56 0.29 −3.00 | 0.05 |

E_defect − E_perfect = −570.2879 − (−585.0484) = 14.760 eV.

With the second sampling of k the same atoms gave this.

```
   1 F= -.57034570E+03 E0= -.57031205E+03  d E =-.673016E-01
```

There the difference is −570.3120 − (−585.0469) = 14.735 eV, which is the one used, as that mesh is denser. The error bar is √(0.026² + 0.000²), which is rounded to 0.03 eV.

Against the pure elements, E_f = 14.735 + (−12.697) = 2.04 ± 0.03 eV. It becomes 2.04 + (−1.58) = 0.46 eV when fixed by the rival phases.

#### The Ti interstitial, from void 4

##### Charge 0

VASP printed this energy after each step of the relaxation, in eV, and then these last iterations.

```
   1 F= -.59733183E+03 E0= -.59729035E+03  d E =-.829464E-01
   1 F= -.59754986E+03 E0= -.59751369E+03  d E =-.597550E+03
   2 F= -.59768795E+03 E0= -.59765290E+03  d E =-.597688E+03
   3 F= -.59772152E+03 E0= -.59768680E+03  d E =-.597722E+03
   4 F= -.59775283E+03 E0= -.59771861E+03  d E =-.597753E+03
   5 F= -.59776875E+03 E0= -.59773524E+03  d E =-.597769E+03
   6 F= -.59778452E+03 E0= -.59775169E+03  d E =-.597785E+03
   7 F= -.59779429E+03 E0= -.59776206E+03  d E =-.597794E+03
   8 F= -.59780151E+03 E0= -.59776946E+03  d E =-.597802E+03
   9 F= -.59780890E+03 E0= -.59777707E+03  d E =-.597809E+03
  10 F= -.59781625E+03 E0= -.59778471E+03  d E =-.597816E+03
  11 F= -.59782280E+03 E0= -.59779165E+03  d E =-.597823E+03
  12 F= -.59782746E+03 E0= -.59779656E+03  d E =-.597827E+03
  13 F= -.59783052E+03 E0= -.59780009E+03  d E =-.597831E+03
  14 F= -.59783336E+03 E0= -.59780283E+03  d E =-.597833E+03
  15 F= -.59783558E+03 E0= -.59780510E+03  d E =-.597836E+03
  16 F= -.59783702E+03 E0= -.59780637E+03  d E =-.597837E+03
  17 F= -.59783784E+03 E0= -.59780731E+03  d E =-.597838E+03
  18 F= -.59783898E+03 E0= -.59780832E+03  d E =-.597839E+03
   1 F= -.59783989E+03 E0= -.59780927E+03  d E =-.612359E-01

       N       E                     dE             d eps       ncg     rms          rms(c)
...
DAV:   3    -0.597839768697E+03    0.12087E+01   -0.32028E+00  3856   0.562E+00    0.166E+00
DAV:   4    -0.597851441448E+03   -0.11673E-01   -0.24882E-01  3856   0.186E+00    0.862E-01
DAV:   5    -0.597842805879E+03    0.86356E-02   -0.64344E-02  3968   0.106E+00    0.467E-01
DAV:   6    -0.597841097269E+03    0.17086E-02   -0.18859E-02  3992   0.589E-01    0.322E-01
DAV:   7    -0.597840074722E+03    0.10225E-02   -0.50205E-03  3768   0.311E-01    0.160E-01
DAV:   8    -0.597839891130E+03    0.18359E-03   -0.18576E-03  3616   0.208E-01
   1 F= -.59783989E+03 E0= -.59780927E+03  d E =-.612359E-01

  free  energy   TOTEN  =      -597.83989113 eV
  energy  without entropy=     -597.77865523  energy(sigma->0) =     -597.80927318
```

It started from PET-MAD's structure, slightly shaken. In 20 steps F fell by 0.51 eV, E0 ended at −597.8093 eV, and the largest force ended at 0.070 eV/Å. The relaxation and the second sampling of k took 67 min of wall time on 16 CPU cores.

Its atoms are H 1 to 90, Si 91 to 99, Sc 100 to 105 and Ti 106 to 115. These are the relaxed atoms nearest to the defect, and any others that moved far.

| Atom | From the defect (Å) | Offset x, y, z (Å) | Moved (Å) |
|---|---|---|---|
| Ti115 (the defect's) | 0.00 | 0.00 0.00 0.00 |  |
| H90 | 1.80 | 0.00 1.45 −1.06 | 0.54 |
| H13 | 1.83 | 1.71 0.45 0.48 | 1.23 |
| H75 | 1.83 | 0.10 0.41 1.78 | 0.20 |
| H12 | 1.86 | 0.65 −1.63 0.62 | 0.78 |
| H73 | 1.87 | −1.50 −0.34 1.07 | 0.27 |
| H5 | 1.99 | 0.97 −0.04 −1.74 | 0.86 |
| H14 | 2.00 | 1.05 −0.79 −1.51 | 0.34 |
| H65 | 2.04 | −1.36 −0.10 −1.52 | 0.59 |
| H74 | 2.07 | −1.40 −0.84 −1.27 | 0.44 |
| Si97 | 2.49 | −0.29 2.46 0.23 | 0.35 |
| Ti108 | 2.98 | 1.63 1.50 2.01 | 0.30 |
| Ti114 | 3.01 | −1.59 1.43 2.12 | 0.17 |
| Sc105 | 3.02 | 0.02 −1.45 2.64 | 0.23 |
| Si91 | 3.19 | 0.28 −3.16 0.34 | 0.39 |
| H30 | 3.41 | 0.08 −3.21 −1.14 | 0.51 |
| H72 | 3.69 | −0.34 3.60 −0.74 | 1.09 |
| H87 | 4.41 | −1.56 3.16 2.65 | 0.34 |
| H44 | 4.41 | 4.19 −0.34 −1.33 | 0.54 |
| H64 | 4.55 | 0.11 −0.35 −4.54 | 0.36 |
| H35 | 4.62 | 4.18 0.06 −1.96 | 0.78 |

E_defect − E_perfect = −597.8093 − (−585.0484) = −12.761 eV.

With the second sampling of k the same atoms gave this.

```
   1 F= -.59783154E+03 E0= -.59779877E+03  d E =-.655354E-01
```

There the difference is −597.7988 − (−585.0469) = −12.752 eV, which is the one used, as that mesh is denser. The error bar is √(0.009² + 0.001²), which is rounded to 0.01 eV.

Against the pure elements, E_f = −12.752 − (−12.697) = −0.05 ± 0.01 eV. It becomes −0.05 − (−1.58) = 1.52 eV when fixed by the rival phases.

#### The Ti-on-Sc antisite, on site Sc1

##### Charge 0

VASP printed this energy after each step of the relaxation, in eV, and then these last iterations.

```
   1 F= -.58574823E+03 E0= -.58572084E+03  d E =-.547856E-01
   1 F= -.58581078E+03 E0= -.58578460E+03  d E =-.585811E+03
   2 F= -.58583759E+03 E0= -.58581098E+03  d E =-.585838E+03
   3 F= -.58584739E+03 E0= -.58582064E+03  d E =-.585847E+03
   4 F= -.58585244E+03 E0= -.58582556E+03  d E =-.585852E+03
   5 F= -.58585666E+03 E0= -.58582952E+03  d E =-.585857E+03
   6 F= -.58585937E+03 E0= -.58583194E+03  d E =-.585859E+03
   7 F= -.58586187E+03 E0= -.58583419E+03  d E =-.585862E+03
   8 F= -.58586479E+03 E0= -.58583701E+03  d E =-.585865E+03
   9 F= -.58586702E+03 E0= -.58583915E+03  d E =-.585867E+03
  10 F= -.58586820E+03 E0= -.58584028E+03  d E =-.585868E+03
  11 F= -.58586953E+03 E0= -.58584186E+03  d E =-.585870E+03
  12 F= -.58587051E+03 E0= -.58584270E+03  d E =-.585871E+03
  13 F= -.58587027E+03 E0= -.58584236E+03  d E =-.585870E+03
  14 F= -.58587097E+03 E0= -.58584296E+03  d E =-.585871E+03
  15 F= -.58587137E+03 E0= -.58584338E+03  d E =-.585871E+03
   1 F= -.58587140E+03 E0= -.58584338E+03  d E =-.560320E-01

       N       E                     dE             d eps       ncg     rms          rms(c)
...
DAV:   2    -0.586201163949E+03   -0.25511E+00   -0.18449E+00  3864   0.490E+00    0.400E+00
DAV:   3    -0.585869760252E+03    0.33140E+00   -0.90867E-01  3928   0.317E+00    0.686E-01
DAV:   4    -0.585882964386E+03   -0.13204E-01   -0.10166E-01  3856   0.128E+00    0.912E-01
DAV:   5    -0.585871477029E+03    0.11487E-01   -0.43766E-02  3816   0.843E-01    0.245E-01
DAV:   6    -0.585871526214E+03   -0.49185E-04   -0.58908E-03  3920   0.333E-01    0.172E-01
DAV:   7    -0.585871398535E+03    0.12768E-03   -0.19736E-03  3504   0.210E-01
   1 F= -.58587140E+03 E0= -.58584338E+03  d E =-.560320E-01

  free  energy   TOTEN  =      -585.87139853 eV
  energy  without entropy=     -585.81536652  energy(sigma->0) =     -585.84338253
```

It started from PET-MAD's structure, slightly shaken. In 17 steps F fell by 0.12 eV, E0 ended at −585.8434 eV, and the largest force ended at 0.087 eV/Å. The relaxation and the second sampling of k took 64 min of wall time on 16 CPU cores.

Its atoms are H 1 to 90, Si 91 to 99, Sc 100 to 104 and Ti 105 to 114. These are the relaxed atoms nearest to the defect, and any others that moved far.

| Atom | From the defect (Å) | Offset x, y, z (Å) | Moved (Å) |
|---|---|---|---|
| Ti111 (the defect's) | 0.00 | 0.00 0.00 0.00 | 0.21 |
| H86 | 1.81 | 0.00 −1.70 −0.62 | 0.64 |
| H84 | 1.91 | 1.38 −1.08 0.75 | 0.23 |
| H54 | 1.92 | −1.38 −1.09 0.76 | 0.23 |
| H41 | 2.03 | 0.01 1.89 −0.72 | 0.03 |
| H9 | 2.07 | −1.45 1.33 0.66 | 0.17 |
| H39 | 2.09 | 1.48 1.33 0.64 | 0.18 |
| H70 | 2.33 | 0.15 −0.14 2.32 | 0.26 |
| H61 | 2.36 | −0.14 0.56 2.29 | 0.24 |
| Si96 | 2.64 | −1.63 −0.40 −2.03 | 0.06 |
| Si99 | 2.64 | 1.63 −0.40 −2.03 | 0.06 |
| Ti108 | 2.89 | 0.00 1.47 −2.49 | 0.05 |
| Sc102 | 3.13 | −3.12 0.04 0.22 | 0.03 |
| Sc100 | 3.15 | 3.14 0.05 0.22 | 0.02 |

E_defect − E_perfect = −585.8434 − (−585.0484) = −0.795 eV.

With the second sampling of k the same atoms gave this.

```
   1 F= -.58587663E+03 E0= -.58585220E+03  d E =-.488560E-01
```

There the difference is −585.8522 − (−585.0469) = −0.805 eV, which is the one used, as that mesh is denser. The error bar is √(0.010² + 0.001²), which is rounded to 0.01 eV.

Against the pure elements, E_f = −0.805 + (−11.085) − (−12.697) = 0.81 ± 0.01 eV. It becomes 0.81 + (−2.44) − (−1.58) = −0.06 eV when fixed by the rival phases.

#### The Ti-on-Si antisite, on site Si2

##### Charge 0

VASP printed this energy after each step of the relaxation, in eV, and then these last iterations.

```
   1 F= -.58784862E+03 E0= -.58781105E+03  d E =-.751533E-01
   1 F= -.58816629E+03 E0= -.58813454E+03  d E =-.588166E+03
   2 F= -.58827632E+03 E0= -.58824526E+03  d E =-.588276E+03
   3 F= -.58833215E+03 E0= -.58830008E+03  d E =-.588332E+03
   4 F= -.58837233E+03 E0= -.58833979E+03  d E =-.588372E+03
   5 F= -.58840094E+03 E0= -.58836771E+03  d E =-.588401E+03
   6 F= -.58842326E+03 E0= -.58838965E+03  d E =-.588423E+03
   7 F= -.58843967E+03 E0= -.58840625E+03  d E =-.588440E+03
   8 F= -.58845015E+03 E0= -.58841687E+03  d E =-.588450E+03
   9 F= -.58845772E+03 E0= -.58842447E+03  d E =-.588458E+03
  10 F= -.58846558E+03 E0= -.58843230E+03  d E =-.588466E+03
  11 F= -.58846941E+03 E0= -.58843597E+03  d E =-.588469E+03
  12 F= -.58847284E+03 E0= -.58843915E+03  d E =-.588473E+03
  13 F= -.58847646E+03 E0= -.58844240E+03  d E =-.588476E+03
  14 F= -.58848136E+03 E0= -.58844699E+03  d E =-.588481E+03
  15 F= -.58848623E+03 E0= -.58845197E+03  d E =-.588486E+03
  16 F= -.58851232E+03 E0= -.58847841E+03  d E =-.588512E+03
  17 F= -.58853176E+03 E0= -.58849910E+03  d E =-.588532E+03
  18 F= -.58855947E+03 E0= -.58852763E+03  d E =-.588559E+03
  19 F= -.58861270E+03 E0= -.58858124E+03  d E =-.588613E+03
  20 F= -.58867380E+03 E0= -.58864015E+03  d E =-.588674E+03
  21 F= -.58856264E+03 E0= -.58852873E+03  d E =-.588563E+03
  22 F= -.58876679E+03 E0= -.58873391E+03  d E =-.588767E+03
  23 F= -.58880852E+03 E0= -.58877496E+03  d E =-.588809E+03
  24 F= -.58882569E+03 E0= -.58879192E+03  d E =-.588826E+03
  25 F= -.58883890E+03 E0= -.58880516E+03  d E =-.588839E+03
  26 F= -.58884798E+03 E0= -.58881439E+03  d E =-.588848E+03
  27 F= -.58886046E+03 E0= -.58882748E+03  d E =-.588860E+03
  28 F= -.58887332E+03 E0= -.58884160E+03  d E =-.588873E+03
  29 F= -.58888832E+03 E0= -.58885864E+03  d E =-.588888E+03
  30 F= -.58890242E+03 E0= -.58887461E+03  d E =-.588902E+03
  31 F= -.58891432E+03 E0= -.58888700E+03  d E =-.588914E+03
  32 F= -.58892145E+03 E0= -.58889599E+03  d E =-.588921E+03
  33 F= -.58892564E+03 E0= -.58889921E+03  d E =-.588926E+03
  34 F= -.58893057E+03 E0= -.58890509E+03  d E =-.588931E+03
  35 F= -.58893337E+03 E0= -.58890855E+03  d E =-.588933E+03
   1 F= -.58893530E+03 E0= -.58891061E+03  d E =-.493771E-01

       N       E                     dE             d eps       ncg     rms          rms(c)
...
DAV:   4    -0.588938944065E+03    0.18201E-01   -0.80240E-02  3968   0.150E+00    0.562E-01
DAV:   5    -0.588936980911E+03    0.19632E-02   -0.27160E-02  4008   0.802E-01    0.355E-01
DAV:   6    -0.588936103481E+03    0.87743E-03   -0.75615E-03  3752   0.440E-01    0.243E-01
DAV:   7    -0.588935675103E+03    0.42838E-03   -0.28598E-03  3648   0.276E-01    0.163E-01
DAV:   8    -0.588935413994E+03    0.26111E-03   -0.15005E-03  3504   0.203E-01    0.995E-02
DAV:   9    -0.588935302636E+03    0.11136E-03   -0.46753E-04  2560   0.122E-01
   1 F= -.58893530E+03 E0= -.58891061E+03  d E =-.493771E-01

  free  energy   TOTEN  =      -588.93530264 eV
  energy  without entropy=     -588.88592554  energy(sigma->0) =     -588.91061409
```

It started from PET-MAD's structure, slightly shaken. In 37 steps F fell by 1.09 eV, E0 ended at −588.9106 eV, and the largest force ended at 0.029 eV/Å. The relaxation and the second sampling of k took 109 min of wall time on 16 CPU cores.

Its atoms are H 1 to 90, Si 91 to 98, Sc 99 to 104 and Ti 105 to 114. These are the relaxed atoms nearest to the defect, and any others that moved far.

| Atom | From the defect (Å) | Offset x, y, z (Å) | Moved (Å) |
|---|---|---|---|
| Ti111 (the defect's) | 0.00 | 0.00 0.00 0.00 | 1.44 |
| H87 | 1.93 | −0.34 0.28 −1.88 | 0.60 |
| H75 | 2.07 | 0.76 −1.69 −0.93 | 2.03 |
| Si98 | 2.38 | 2.28 0.12 0.65 | 1.59 |
| Si95 | 2.51 | −2.27 −0.96 −0.51 | 0.15 |
| Si96 | 2.60 | −2.25 1.11 0.70 | 0.12 |
| Ti108 | 2.87 | −0.52 2.82 0.15 | 0.18 |
| Ti114 | 2.91 | −0.56 −1.52 −2.42 | 0.13 |
| Ti112 | 2.96 | −0.69 −2.87 0.22 | 0.21 |
| Ti113 | 2.96 | 1.06 −1.28 2.45 | 0.29 |
| H58 | 3.15 | −0.53 2.63 −1.65 | 0.17 |
| H71 | 3.15 | −0.51 −2.37 2.01 | 0.10 |
| Sc102 | 3.20 | 1.00 1.57 −2.60 | 0.30 |
| Ti109 | 3.21 | −2.03 −1.24 2.16 | 0.11 |
| H86 | 3.22 | −0.55 −0.64 3.11 | 0.44 |
| H26 | 4.36 | 2.65 −0.81 3.38 | 0.76 |
| H13 | 5.04 | 2.24 −2.94 −3.43 | 0.51 |
| H90 | 5.94 | 0.92 −1.20 −5.75 | 0.37 |
| H60 | 6.13 | −1.90 −0.67 −5.79 | 0.34 |

E_defect − E_perfect = −588.9106 − (−585.0484) = −3.862 eV.

With the second sampling of k the same atoms gave this.

```
   1 F= -.58893410E+03 E0= -.58890909E+03  d E =-.500068E-01
```

There the difference is −588.9091 − (−585.0469) = −3.862 eV, which is the one used, as that mesh is denser. The error bar is √(0.000² + 0.001²), which is rounded to 0.01 eV.

Against the pure elements, E_f = −3.862 − (−12.697) + (−8.702) = 0.13 ± 0.01 eV. It becomes 0.13 − (−1.58) + (0.07) = 1.78 eV when fixed by the rival phases.

#### The Si vacancy, on site Si2

##### Charge 0

VASP printed this energy after each step of the relaxation, in eV, and then these last iterations.

```
   1 F= -.57442967E+03 E0= -.57438852E+03  d E =-.822876E-01
   1 F= -.57458636E+03 E0= -.57454939E+03  d E =-.574586E+03
   2 F= -.57465782E+03 E0= -.57462199E+03  d E =-.574658E+03
   3 F= -.57468929E+03 E0= -.57465420E+03  d E =-.574689E+03
   4 F= -.57471606E+03 E0= -.57468173E+03  d E =-.574716E+03
   5 F= -.57473531E+03 E0= -.57470183E+03  d E =-.574735E+03
   6 F= -.57475051E+03 E0= -.57471663E+03  d E =-.574751E+03
   7 F= -.57476468E+03 E0= -.57472962E+03  d E =-.574765E+03
   8 F= -.57477398E+03 E0= -.57473828E+03  d E =-.574774E+03
   9 F= -.57478120E+03 E0= -.57474476E+03  d E =-.574781E+03
  10 F= -.57478549E+03 E0= -.57474874E+03  d E =-.574785E+03
  11 F= -.57478872E+03 E0= -.57475188E+03  d E =-.574789E+03
  12 F= -.57479280E+03 E0= -.57475564E+03  d E =-.574793E+03
  13 F= -.57479662E+03 E0= -.57475903E+03  d E =-.574797E+03
  14 F= -.57479915E+03 E0= -.57476120E+03  d E =-.574799E+03
  15 F= -.57480284E+03 E0= -.57476492E+03  d E =-.574803E+03
  16 F= -.57480524E+03 E0= -.57476757E+03  d E =-.574805E+03
  17 F= -.57480510E+03 E0= -.57476791E+03  d E =-.574805E+03
  18 F= -.57480708E+03 E0= -.57476968E+03  d E =-.574807E+03
   1 F= -.57480732E+03 E0= -.57476980E+03  d E =-.750455E-01

       N       E                     dE             d eps       ncg     rms          rms(c)
...
DAV:   3    -0.574821097781E+03    0.11306E-01   -0.14980E-01  3528   0.168E+00    0.961E-01
DAV:   4    -0.574808808378E+03    0.12289E-01   -0.60635E-02  3528   0.113E+00    0.412E-01
DAV:   5    -0.574807848323E+03    0.96005E-03   -0.18753E-02  3816   0.513E-01    0.244E-01
DAV:   6    -0.574807834576E+03    0.13747E-04   -0.85812E-03  3480   0.290E-01    0.213E-01
DAV:   7    -0.574807283172E+03    0.55140E-03   -0.30494E-03  3176   0.200E-01    0.798E-02
DAV:   8    -0.574807324743E+03   -0.41570E-04   -0.69048E-04  2384   0.117E-01
   1 F= -.57480732E+03 E0= -.57476980E+03  d E =-.750455E-01

  free  energy   TOTEN  =      -574.80732474 eV
  energy  without entropy=     -574.73227922  energy(sigma->0) =     -574.76980198
```

It started from PET-MAD's structure, slightly shaken. In 20 steps F fell by 0.38 eV, E0 ended at −574.7698 eV, and the largest force ended at 0.029 eV/Å. The relaxation and the second sampling of k took 72 min of wall time on 16 CPU cores.

Its atoms are H 1 to 90, Si 91 to 98, Sc 99 to 104 and Ti 105 to 113. These are the relaxed atoms nearest to the defect, and any others that moved far.

| Atom | From the defect (Å) | Offset x, y, z (Å) | Moved (Å) |
|---|---|---|---|
| H75 | 1.06 | 0.00 −0.85 −0.63 | 1.81 |
| Si98 | 2.16 | 0.13 1.81 1.16 | 0.20 |
| Ti105 | 2.25 | 1.34 −1.66 0.70 | 0.28 |
| Ti111 | 2.31 | −1.41 −1.69 0.69 | 0.22 |
| H87 | 2.54 | −1.48 1.12 −1.74 | 0.21 |
| H27 | 2.56 | 1.50 1.09 −1.77 | 0.19 |
| Ti113 | 2.61 | −1.56 −0.71 −1.97 | 0.08 |
| Ti107 | 2.62 | 1.57 −0.76 −1.96 | 0.11 |
| Ti112 | 2.91 | 0.01 −0.27 2.90 | 0.22 |
| Sc102 | 3.02 | 0.01 2.35 −1.89 | 0.09 |
| H88 | 3.02 | −1.61 −2.34 −1.02 | 0.04 |
| H28 | 3.05 | 1.60 −2.39 −0.99 | 0.08 |
| Si95 | 3.16 | −3.16 −0.01 −0.01 | 0.01 |
| Si92 | 3.17 | 3.17 −0.07 0.00 | 0.06 |
| H26 | 3.92 | 1.60 0.38 3.56 | 0.34 |

E_defect − E_perfect = −574.7698 − (−585.0484) = 10.279 eV.

With the second sampling of k the same atoms gave this.

```
   1 F= -.57480224E+03 E0= -.57476312E+03  d E =-.782471E-01
```

There the difference is −574.7631 − (−585.0469) = 10.284 eV, which is the one used, as that mesh is denser. The error bar is √(0.005² + 0.000²), which is rounded to 0.01 eV.

Against the pure elements, E_f = 10.284 + (−8.702) = 1.58 ± 0.01 eV. It becomes 1.58 + (0.07) = 1.65 eV when fixed by the rival phases.

#### The Si interstitial, from void 6

##### Charge 0

VASP printed this energy after each step of the relaxation, in eV, and then these last iterations.

```
   1 F= -.59191237E+03 E0= -.59187782E+03  d E =-.690967E-01
   1 F= -.59203426E+03 E0= -.59200152E+03  d E =-.592034E+03
   2 F= -.59224909E+03 E0= -.59221679E+03  d E =-.592249E+03
   3 F= -.59226459E+03 E0= -.59223290E+03  d E =-.592265E+03
   4 F= -.59233559E+03 E0= -.59230423E+03  d E =-.592336E+03
   5 F= -.59234980E+03 E0= -.59231867E+03  d E =-.592350E+03
   6 F= -.59236018E+03 E0= -.59232963E+03  d E =-.592360E+03
   7 F= -.59236491E+03 E0= -.59233449E+03  d E =-.592365E+03
   8 F= -.59237044E+03 E0= -.59234016E+03  d E =-.592370E+03
   9 F= -.59237468E+03 E0= -.59234455E+03  d E =-.592375E+03
  10 F= -.59237773E+03 E0= -.59234775E+03  d E =-.592378E+03
  11 F= -.59238062E+03 E0= -.59235070E+03  d E =-.592381E+03
  12 F= -.59238391E+03 E0= -.59235426E+03  d E =-.592384E+03
  13 F= -.59238809E+03 E0= -.59235836E+03  d E =-.592388E+03
  14 F= -.59239095E+03 E0= -.59236119E+03  d E =-.592391E+03
  15 F= -.59239249E+03 E0= -.59236277E+03  d E =-.592392E+03
  16 F= -.59239401E+03 E0= -.59236426E+03  d E =-.592394E+03
  17 F= -.59239550E+03 E0= -.59236567E+03  d E =-.592395E+03
  18 F= -.59239638E+03 E0= -.59236664E+03  d E =-.592396E+03
   1 F= -.59239813E+03 E0= -.59236835E+03  d E =-.595565E-01

       N       E                     dE             d eps       ncg     rms          rms(c)
...
DAV:   2    -0.592594145682E+03   -0.14521E+00   -0.67932E-01  3952   0.342E+00    0.288E+00
DAV:   3    -0.592405202384E+03    0.18894E+00   -0.40993E-01  3992   0.234E+00    0.659E-01
DAV:   4    -0.592404061483E+03    0.11409E-02   -0.44959E-02  4072   0.940E-01    0.563E-01
DAV:   5    -0.592399541473E+03    0.45200E-02   -0.20405E-02  4048   0.652E-01    0.336E-01
DAV:   6    -0.592398301773E+03    0.12397E-02   -0.57742E-03  3888   0.379E-01    0.170E-01
DAV:   7    -0.592398129663E+03    0.17211E-03   -0.14890E-03  3544   0.193E-01
   1 F= -.59239813E+03 E0= -.59236835E+03  d E =-.595565E-01

  free  energy   TOTEN  =      -592.39812966 eV
  energy  without entropy=     -592.33857320  energy(sigma->0) =     -592.36835143
```

It started from PET-MAD's structure, slightly shaken. In 20 steps F fell by 0.49 eV, E0 ended at −592.3683 eV, and the largest force ended at 0.073 eV/Å. The relaxation and the second sampling of k took 73 min of wall time on 16 CPU cores.

Its atoms are H 1 to 90, Si 91 to 100, Sc 101 to 106 and Ti 107 to 115. These are the relaxed atoms nearest to the defect, and any others that moved far.

| Atom | From the defect (Å) | Offset x, y, z (Å) | Moved (Å) |
|---|---|---|---|
| Si100 (the defect's) | 0.00 | 0.00 0.00 0.00 |  |
| H73 | 1.58 | −0.02 −1.07 1.17 | 1.04 |
| Si94 | 2.38 | −1.93 1.11 0.85 | 0.31 |
| Si97 | 2.39 | 1.86 1.20 0.90 | 0.46 |
| Ti115 | 2.76 | −0.11 0.05 2.76 | 0.11 |
| H90 | 3.02 | 2.54 1.60 −0.39 | 1.43 |
| H60 | 3.03 | −2.71 1.30 −0.41 | 1.23 |
| H75 | 3.07 | 1.44 −0.89 2.57 | 0.04 |
| H65 | 3.09 | 0.02 −2.14 −2.22 | 0.93 |
| H45 | 3.15 | −1.64 −0.91 2.53 | 0.06 |
| H42 | 3.23 | −1.60 2.60 1.04 | 0.19 |
| H87 | 3.34 | −0.11 1.84 2.78 | 0.16 |
| H72 | 3.35 | 1.58 2.69 1.23 | 0.40 |
| H35 | 3.57 | −2.93 −1.57 −1.29 | 0.25 |
| H80 | 3.57 | 0.15 1.90 −3.02 | 0.91 |
| H89 | 3.58 | 0.51 1.31 −3.29 | 0.63 |
| H44 | 3.80 | −3.17 −1.96 −0.70 | 0.32 |
| H74 | 3.81 | −0.06 −2.77 −2.62 | 1.90 |
| H20 | 3.95 | 2.99 0.54 −2.52 | 0.60 |
| H29 | 4.53 | 3.26 0.22 −3.14 | 0.57 |
| H66 | 5.02 | 1.38 −1.82 −4.47 | 0.68 |
| H36 | 5.18 | −1.96 −1.78 −4.46 | 0.66 |
| H34 | 5.30 | −1.63 −1.26 −4.88 | 0.73 |
| H64 | 5.47 | 1.82 −1.45 −4.95 | 0.74 |

E_defect − E_perfect = −592.3683 − (−585.0484) = −7.320 eV.

With the second sampling of k the same atoms gave this.

```
   1 F= -.59239716E+03 E0= -.59236768E+03  d E =-.589621E-01
```

There the difference is −592.3677 − (−585.0469) = −7.321 eV, which is the one used, as that mesh is denser. The error bar is √(0.001² + 0.003²), which is rounded to 0.01 eV.

Against the pure elements, E_f = −7.321 − (−8.702) = 1.38 ± 0.01 eV. It becomes 1.38 − (0.07) = 1.31 eV when fixed by the rival phases.

#### The Si-on-Sc antisite, on site Sc1

##### Charge 0

VASP printed this energy after each step of the relaxation, in eV, and then these last iterations.

```
   1 F= -.57881666E+03 E0= -.57878933E+03  d E =-.546760E-01
   1 F= -.57921484E+03 E0= -.57918927E+03  d E =-.579215E+03
   2 F= -.57938673E+03 E0= -.57936110E+03  d E =-.579387E+03
   3 F= -.57950694E+03 E0= -.57948127E+03  d E =-.579507E+03
   4 F= -.57956203E+03 E0= -.57953658E+03  d E =-.579562E+03
   5 F= -.57958320E+03 E0= -.57955860E+03  d E =-.579583E+03
   6 F= -.57960172E+03 E0= -.57957788E+03  d E =-.579602E+03
   7 F= -.57960956E+03 E0= -.57958618E+03  d E =-.579610E+03
   8 F= -.57961567E+03 E0= -.57959274E+03  d E =-.579616E+03
   9 F= -.57961803E+03 E0= -.57959528E+03  d E =-.579618E+03
  10 F= -.57961938E+03 E0= -.57959661E+03  d E =-.579619E+03
  11 F= -.57961878E+03 E0= -.57959576E+03  d E =-.579619E+03
  12 F= -.57962036E+03 E0= -.57959739E+03  d E =-.579620E+03
  13 F= -.57962114E+03 E0= -.57959829E+03  d E =-.579621E+03
  14 F= -.57962123E+03 E0= -.57959841E+03  d E =-.579621E+03
  15 F= -.57962261E+03 E0= -.57959986E+03  d E =-.579623E+03
  16 F= -.57962394E+03 E0= -.57960131E+03  d E =-.579624E+03
   1 F= -.57962558E+03 E0= -.57960300E+03  d E =-.451558E-01

       N       E                     dE             d eps       ncg     rms          rms(c)
...
DAV:   5    -0.579630832757E+03    0.56717E-01   -0.17685E-01  3792   0.167E+00    0.620E-01
DAV:   6    -0.579627856608E+03    0.29761E-02   -0.35700E-02  3816   0.875E-01    0.428E-01
DAV:   7    -0.579626975596E+03    0.88101E-03   -0.15473E-02  3608   0.571E-01    0.289E-01
DAV:   8    -0.579626007566E+03    0.96803E-03   -0.46168E-03  3560   0.333E-01    0.151E-01
DAV:   9    -0.579625767229E+03    0.24034E-03   -0.14727E-03  3256   0.185E-01    0.899E-02
DAV:  10    -0.579625581986E+03    0.18524E-03   -0.38547E-04  2360   0.116E-01
   1 F= -.57962558E+03 E0= -.57960300E+03  d E =-.451558E-01

  free  energy   TOTEN  =      -579.62558199 eV
  energy  without entropy=     -579.58042619  energy(sigma->0) =     -579.60300409
```

It started from PET-MAD's structure, slightly shaken. In 18 steps F fell by 0.81 eV, E0 ended at −579.6030 eV, and the largest force ended at 0.080 eV/Å. The relaxation and the second sampling of k took 61 min of wall time on 16 CPU cores.

Its atoms are H 1 to 90, Si 91 to 100, Sc 101 to 105 and Ti 106 to 114. These are the relaxed atoms nearest to the defect, and any others that moved far.

| Atom | From the defect (Å) | Offset x, y, z (Å) | Moved (Å) |
|---|---|---|---|
| Si100 (the defect's) | 0.00 | 0.00 0.00 0.00 | 1.04 |
| H84 | 1.72 | 1.23 −0.35 1.15 | 0.56 |
| H54 | 1.73 | −1.17 −0.38 1.21 | 0.54 |
| Si96 | 2.41 | −1.85 0.06 −1.54 | 0.34 |
| Si99 | 2.41 | 1.87 0.07 −1.53 | 0.32 |
| Ti109 | 2.50 | −0.02 1.87 −1.65 | 0.28 |
| Ti110 | 2.52 | −1.44 −2.06 0.23 | 0.20 |
| H86 | 2.53 | 0.07 −2.16 1.32 | 1.04 |
| Ti113 | 2.55 | 1.50 −2.06 0.14 | 0.13 |
| H41 | 2.78 | 0.03 2.78 −0.10 | 0.33 |
| H39 | 3.05 | 1.69 2.14 1.36 | 0.18 |
| H71 | 3.18 | 0.01 −3.17 −0.22 | 0.16 |
| Sc103 | 3.18 | −2.97 0.78 0.83 | 0.27 |
| Sc101 | 3.29 | 3.09 0.74 0.83 | 0.19 |
| H9 | 3.42 | −1.90 2.41 1.51 | 0.58 |
| H56 | 3.45 | −3.02 −1.33 1.00 | 0.39 |
| H70 | 3.71 | 0.00 0.66 3.65 | 0.52 |
| H1 | 4.19 | 2.68 1.01 3.06 | 0.32 |
| H31 | 4.36 | −2.85 1.13 3.10 | 0.49 |

E_defect − E_perfect = −579.6030 − (−585.0484) = 5.445 eV.

With the second sampling of k the same atoms gave this.

```
   1 F= -.57961169E+03 E0= -.57958718E+03  d E =-.490089E-01
```

There the difference is −579.5872 − (−585.0469) = 5.460 eV, which is the one used, as that mesh is denser. The error bar is √(0.014² + 0.001²), which is rounded to 0.02 eV.

Against the pure elements, E_f = 5.460 + (−11.085) − (−8.702) = 3.08 ± 0.02 eV. It becomes 3.08 + (−2.44) − (0.07) = 0.56 eV when fixed by the rival phases.

#### The Si-on-Ti antisite, on site Ti1

##### Charge 0

VASP printed this energy after each step of the relaxation, in eV, and then these last iterations.

```
   1 F= -.57846385E+03 E0= -.57843087E+03  d E =-.659546E-01
   1 F= -.57857122E+03 E0= -.57853832E+03  d E =-.578571E+03
   2 F= -.57860809E+03 E0= -.57857601E+03  d E =-.578608E+03
   3 F= -.57862091E+03 E0= -.57858905E+03  d E =-.578621E+03
   4 F= -.57863033E+03 E0= -.57859849E+03  d E =-.578630E+03
   5 F= -.57863609E+03 E0= -.57860440E+03  d E =-.578636E+03
   6 F= -.57864136E+03 E0= -.57861013E+03  d E =-.578641E+03
   7 F= -.57864426E+03 E0= -.57861331E+03  d E =-.578644E+03
   8 F= -.57864627E+03 E0= -.57861546E+03  d E =-.578646E+03
   9 F= -.57864756E+03 E0= -.57861668E+03  d E =-.578648E+03
  10 F= -.57864755E+03 E0= -.57861659E+03  d E =-.578648E+03
  11 F= -.57864856E+03 E0= -.57861764E+03  d E =-.578649E+03
  12 F= -.57864551E+03 E0= -.57861478E+03  d E =-.578646E+03
  13 F= -.57864907E+03 E0= -.57861818E+03  d E =-.578649E+03
  14 F= -.57864935E+03 E0= -.57861841E+03  d E =-.578649E+03
   1 F= -.57864936E+03 E0= -.57861833E+03  d E =-.620673E-01

       N       E                     dE             d eps       ncg     rms          rms(c)
...
DAV:   4    -0.578657599349E+03    0.24208E-01   -0.11734E-01  3640   0.158E+00    0.819E-01
DAV:   5    -0.578650521339E+03    0.70780E-02   -0.50992E-02  3712   0.826E-01    0.342E-01
DAV:   6    -0.578650029362E+03    0.49198E-03   -0.11936E-02  3640   0.406E-01    0.232E-01
DAV:   7    -0.578649751497E+03    0.27786E-03   -0.47538E-03  3544   0.283E-01    0.187E-01
DAV:   8    -0.578649399196E+03    0.35230E-03   -0.15036E-03  3216   0.160E-01    0.803E-02
DAV:   9    -0.578649358932E+03    0.40265E-04   -0.21859E-04  1736   0.803E-02
   1 F= -.57864936E+03 E0= -.57861833E+03  d E =-.620673E-01

  free  energy   TOTEN  =      -578.64935893 eV
  energy  without entropy=     -578.58729159  energy(sigma->0) =     -578.61832526
```

It started from PET-MAD's structure, slightly shaken. In 16 steps F fell by 0.19 eV, E0 ended at −578.6183 eV, and the largest force ended at 0.032 eV/Å. The relaxation and the second sampling of k took 51 min of wall time on 16 CPU cores.

Its atoms are H 1 to 90, Si 91 to 100, Sc 101 to 106 and Ti 107 to 114. These are the relaxed atoms nearest to the defect, and any others that moved far.

| Atom | From the defect (Å) | Offset x, y, z (Å) | Moved (Å) |
|---|---|---|---|
| Si100 (the defect's) | 0.00 | 0.00 0.00 0.00 | 0.07 |
| H71 | 1.78 | 0.04 0.51 1.71 | 0.07 |
| H88 | 1.80 | 0.03 −0.53 −1.72 | 0.12 |
| Si95 | 2.50 | −1.45 1.89 −0.78 | 0.09 |
| Si93 | 2.53 | 1.64 −1.87 0.42 | 0.04 |
| Si98 | 2.55 | 1.59 1.84 −0.78 | 0.03 |
| Si99 | 2.56 | −1.68 −1.88 0.42 | 0.14 |
| Ti111 | 2.95 | −1.53 1.62 1.93 | 0.09 |
| Ti113 | 2.98 | 1.64 1.59 1.91 | 0.06 |
| Sc101 | 2.99 | 0.01 −1.38 2.65 | 0.07 |
| Ti114 | 3.00 | 0.04 1.11 −2.79 | 0.07 |
| Ti110 | 3.05 | −3.04 0.12 −0.04 | 0.11 |
| Ti107 | 3.15 | 3.15 0.03 −0.05 | 0.03 |
| H45 | 3.40 | −1.53 0.29 −3.02 | 0.09 |

E_defect − E_perfect = −578.6183 − (−585.0484) = 6.430 eV.

With the second sampling of k the same atoms gave this.

```
   1 F= -.57863487E+03 E0= -.57860260E+03  d E =-.645283E-01
```

There the difference is −578.6026 − (−585.0469) = 6.444 eV, which is the one used, as that mesh is denser. The error bar is √(0.014² + 0.000²), which is rounded to 0.02 eV.

Against the pure elements, E_f = 6.444 + (−12.697) − (−8.702) = 2.45 ± 0.02 eV. It becomes 2.45 + (−1.58) − (0.07) = 0.80 eV when fixed by the rival phases.

#### The Si-on-H antisite, on site H14

##### Charge 0

VASP printed this energy after each step of the relaxation, in eV, and then these last iterations.

```
   1 F= -.58928100E+03 E0= -.58924809E+03  d E =-.658242E-01
   1 F= -.58928423E+03 E0= -.58925158E+03  d E =-.589284E+03
   2 F= -.58962440E+03 E0= -.58959228E+03  d E =-.589624E+03
   3 F= -.58961712E+03 E0= -.58958505E+03  d E =-.589617E+03
   4 F= -.58969112E+03 E0= -.58965924E+03  d E =-.589691E+03
   5 F= -.58970445E+03 E0= -.58967267E+03  d E =-.589704E+03
   6 F= -.58971801E+03 E0= -.58968644E+03  d E =-.589718E+03
   7 F= -.58972203E+03 E0= -.58969043E+03  d E =-.589722E+03
   8 F= -.58972585E+03 E0= -.58969423E+03  d E =-.589726E+03
   9 F= -.58972916E+03 E0= -.58969745E+03  d E =-.589729E+03
  10 F= -.58973159E+03 E0= -.58969982E+03  d E =-.589732E+03
  11 F= -.58973376E+03 E0= -.58970194E+03  d E =-.589734E+03
  12 F= -.58973508E+03 E0= -.58970336E+03  d E =-.589735E+03
  13 F= -.58973621E+03 E0= -.58970455E+03  d E =-.589736E+03
  14 F= -.58973678E+03 E0= -.58970517E+03  d E =-.589737E+03
  15 F= -.58973747E+03 E0= -.58970582E+03  d E =-.589737E+03
  16 F= -.58973810E+03 E0= -.58970637E+03  d E =-.589738E+03
  17 F= -.58973904E+03 E0= -.58970731E+03  d E =-.589739E+03
  18 F= -.58973907E+03 E0= -.58970742E+03  d E =-.589739E+03
   1 F= -.58973996E+03 E0= -.58970830E+03  d E =-.633248E-01

       N       E                     dE             d eps       ncg     rms          rms(c)
...
DAV:   2    -0.589981434200E+03   -0.18061E+00   -0.97400E-01  3936   0.431E+00    0.347E+00
DAV:   3    -0.589740761692E+03    0.24067E+00   -0.46715E-01  3960   0.288E+00    0.672E-01
DAV:   4    -0.589749880701E+03   -0.91190E-02   -0.81562E-02  3816   0.121E+00    0.815E-01
DAV:   5    -0.589740598181E+03    0.92825E-02   -0.38004E-02  3888   0.803E-01    0.285E-01
DAV:   6    -0.589739963504E+03    0.63468E-03   -0.64746E-03  3800   0.341E-01    0.141E-01
DAV:   7    -0.589739962308E+03    0.11962E-05   -0.13902E-03  3328   0.169E-01
   1 F= -.58973996E+03 E0= -.58970830E+03  d E =-.633248E-01

  free  energy   TOTEN  =      -589.73996231 eV
  energy  without entropy=     -589.67663751  energy(sigma->0) =     -589.70829991
```

It started from PET-MAD's structure, slightly shaken. In 20 steps F fell by 0.46 eV, E0 ended at −589.7083 eV, and the largest force ended at 0.050 eV/Å. The relaxation and the second sampling of k took 60 min of wall time on 16 CPU cores.

Its atoms are H 1 to 89, Si 90 to 99, Sc 100 to 105 and Ti 106 to 114. These are the relaxed atoms nearest to the defect, and any others that moved far.

| Atom | From the defect (Å) | Offset x, y, z (Å) | Moved (Å) |
|---|---|---|---|
| Si96 (the defect's) | 0.00 | 0.00 0.00 0.00 | 2.36 |
| H65 | 1.49 | 0.01 −0.91 −1.18 | 0.91 |
| H73 | 1.57 | 0.00 −1.12 1.10 | 1.07 |
| Si93 | 2.33 | −1.98 1.05 0.62 | 0.50 |
| Si97 | 2.34 | 1.96 1.10 0.65 | 0.53 |
| Ti114 | 2.84 | −0.03 −0.13 2.83 | 0.07 |
| H86 | 3.01 | −0.05 1.68 2.50 | 0.38 |
| H74 | 3.03 | 1.51 −1.02 2.42 | 0.10 |
| H42 | 3.05 | −1.51 2.49 0.88 | 0.14 |
| H45 | 3.05 | −1.57 −1.02 2.41 | 0.11 |
| H89 | 3.10 | 2.66 1.47 −0.63 | 1.44 |
| H60 | 3.11 | −2.71 1.38 −0.66 | 1.38 |
| H72 | 3.15 | 1.57 2.55 0.98 | 0.21 |
| H79 | 3.21 | −0.06 1.64 −2.75 | 0.62 |
| H88 | 3.39 | 0.27 1.13 −3.18 | 0.46 |
| H14 | 3.55 | 2.90 −1.86 −0.86 | 0.30 |
| H5 | 3.57 | 2.95 −1.41 −1.45 | 0.47 |
| H44 | 3.76 | −3.10 −1.96 −0.85 | 0.34 |

E_defect − E_perfect = −589.7083 − (−585.0484) = −4.660 eV.

With the second sampling of k the same atoms gave this.

```
   1 F= -.58973717E+03 E0= -.58970423E+03  d E =-.658792E-01
```

There the difference is −589.7042 − (−585.0469) = −4.657 eV, which is the one used, as that mesh is denser. The error bar is √(0.003² + 0.002²), which is rounded to 0.01 eV.

Against the pure elements, E_f = −4.657 − (−8.702) + (−3.399) = 0.65 ± 0.01 eV. It becomes 0.65 − (0.07) + (0.09) = 0.66 eV when fixed by the rival phases.

#### The H vacancy, on site H25

##### Charge 0

VASP printed this energy after each step of the relaxation, in eV, and then these last iterations.

```
   1 F= -.58107771E+03 E0= -.58105102E+03  d E =-.533740E-01
   1 F= -.58142555E+03 E0= -.58139948E+03  d E =-.581426E+03
   2 F= -.58150816E+03 E0= -.58148249E+03  d E =-.581508E+03
   3 F= -.58158895E+03 E0= -.58156424E+03  d E =-.581589E+03
   4 F= -.58163550E+03 E0= -.58161102E+03  d E =-.581636E+03
   5 F= -.58165046E+03 E0= -.58162562E+03  d E =-.581650E+03
   6 F= -.58165914E+03 E0= -.58163427E+03  d E =-.581659E+03
   7 F= -.58166148E+03 E0= -.58163672E+03  d E =-.581661E+03
   8 F= -.58166305E+03 E0= -.58163841E+03  d E =-.581663E+03
   9 F= -.58166456E+03 E0= -.58164021E+03  d E =-.581665E+03
  10 F= -.58166589E+03 E0= -.58164169E+03  d E =-.581666E+03
  11 F= -.58166746E+03 E0= -.58164372E+03  d E =-.581667E+03
  12 F= -.58166855E+03 E0= -.58164484E+03  d E =-.581669E+03
  13 F= -.58166937E+03 E0= -.58164574E+03  d E =-.581669E+03
  14 F= -.58167014E+03 E0= -.58164653E+03  d E =-.581670E+03
  15 F= -.58167097E+03 E0= -.58164733E+03  d E =-.581671E+03
  16 F= -.58167142E+03 E0= -.58164781E+03  d E =-.581671E+03
  17 F= -.58167202E+03 E0= -.58164852E+03  d E =-.581672E+03
  18 F= -.58167276E+03 E0= -.58164920E+03  d E =-.581673E+03
   1 F= -.58167381E+03 E0= -.58165002E+03  d E =-.475678E-01

       N       E                     dE             d eps       ncg     rms          rms(c)
...
DAV:   4    -0.581697461494E+03    0.68762E-02   -0.18975E-01  3832   0.156E+00    0.121E+00
DAV:   5    -0.581677440459E+03    0.20021E-01   -0.99623E-02  3936   0.115E+00    0.520E-01
DAV:   6    -0.581675100775E+03    0.23397E-02   -0.25947E-02  3928   0.578E-01    0.313E-01
DAV:   7    -0.581674068878E+03    0.10319E-02   -0.71821E-03  3712   0.373E-01    0.172E-01
DAV:   8    -0.581673924396E+03    0.14448E-03   -0.23846E-03  3384   0.199E-01    0.125E-01
DAV:   9    -0.581673808692E+03    0.11570E-03   -0.10927E-03  2752   0.144E-01
   1 F= -.58167381E+03 E0= -.58165002E+03  d E =-.475678E-01

  free  energy   TOTEN  =      -581.67380869 eV
  energy  without entropy=     -581.62624086  energy(sigma->0) =     -581.65002478
```

It started from PET-MAD's structure, slightly shaken. In 20 steps F fell by 0.60 eV, E0 ended at −581.6500 eV, and the largest force ended at 0.058 eV/Å. The relaxation and the second sampling of k took 141 min of wall time on 16 CPU cores.

Its atoms are H 1 to 89, Si 90 to 98, Sc 99 to 104 and Ti 105 to 113. These are the relaxed atoms nearest to the defect, and any others that moved far.

| Atom | From the defect (Å) | Offset x, y, z (Å) | Moved (Å) |
|---|---|---|---|
| H76 | 2.64 | −1.18 −0.15 −2.36 | 3.22 |
| H70 | 2.73 | −1.01 2.47 −0.57 | 0.08 |
| H1 | 2.74 | −1.26 −2.36 −0.61 | 0.20 |
| H84 | 2.76 | 0.36 1.50 −2.29 | 0.06 |
| H16 | 2.84 | 2.76 0.01 0.68 | 0.21 |
| H69 | 2.96 | 0.46 −1.70 −2.38 | 0.08 |
| H25 | 3.01 | 3.01 0.01 −0.02 | 0.15 |
| H55 | 3.09 | −3.09 −0.05 −0.07 | 0.08 |
| H2 | 3.19 | 0.22 −2.49 1.97 | 0.05 |
| H37 | 3.22 | −1.50 −0.14 2.85 | 0.37 |
| H31 | 3.27 | 1.98 −2.54 −0.58 | 0.22 |
| H46 | 3.30 | −3.23 0.00 0.66 | 0.11 |
| H10 | 3.32 | 2.01 2.59 −0.52 | 0.17 |
| H61 | 3.47 | −1.39 3.13 −0.61 | 0.06 |
| H85 | 4.28 | −1.16 0.98 −4.00 | 0.91 |

E_defect − E_perfect = −581.6500 − (−585.0484) = 3.398 eV.

With the second sampling of k the same atoms gave this.

```
   1 F= -.58166429E+03 E0= -.58164101E+03  d E =-.465581E-01
```

There the difference is −581.6410 − (−585.0469) = 3.406 eV, which is the one used, as that mesh is denser. The error bar is √(0.008² + 0.001²), which is rounded to 0.01 eV.

Against the pure elements, E_f = 3.406 + (−3.399) = 0.01 ± 0.01 eV. It becomes 0.01 + (0.09) = 0.10 eV when fixed by the rival phases.

#### The H interstitial, from void 4

##### Charge 0

VASP printed this energy after each step of the relaxation, in eV, and then these last iterations.

```
   1 F= -.58866179E+03 E0= -.58863606E+03  d E =-.514590E-01
   1 F= -.58869278E+03 E0= -.58866825E+03  d E =-.588693E+03
   2 F= -.58880396E+03 E0= -.58877979E+03  d E =-.588804E+03
   3 F= -.58880347E+03 E0= -.58877925E+03  d E =-.588803E+03
   4 F= -.58882205E+03 E0= -.58879797E+03  d E =-.588822E+03
   5 F= -.58882486E+03 E0= -.58880092E+03  d E =-.588825E+03
   6 F= -.58882826E+03 E0= -.58880451E+03  d E =-.588828E+03
   7 F= -.58882894E+03 E0= -.58880527E+03  d E =-.588829E+03
   8 F= -.58882971E+03 E0= -.58880599E+03  d E =-.588830E+03
   9 F= -.58882934E+03 E0= -.58880559E+03  d E =-.588829E+03
  10 F= -.58883017E+03 E0= -.58880641E+03  d E =-.588830E+03
  11 F= -.58882869E+03 E0= -.58880507E+03  d E =-.588829E+03
  12 F= -.58883034E+03 E0= -.58880665E+03  d E =-.588830E+03
   1 F= -.58883057E+03 E0= -.58880682E+03  d E =-.474847E-01

       N       E                     dE             d eps       ncg     rms          rms(c)
DAV:   1    -0.588840531746E+03   -0.58884E+03   -0.18724E-01  2976   0.271E+00    0.658E-01
DAV:   2    -0.588837160861E+03    0.33709E-02   -0.63093E-02  3760   0.131E+00    0.641E-01
DAV:   3    -0.588833187649E+03    0.39732E-02   -0.34160E-02  3696   0.753E-01    0.397E-01
DAV:   4    -0.588830943836E+03    0.22438E-02   -0.92495E-03  3856   0.441E-01    0.190E-01
DAV:   5    -0.588830744303E+03    0.19953E-03   -0.39148E-03  3592   0.228E-01    0.133E-01
DAV:   6    -0.588830567082E+03    0.17722E-03   -0.13285E-03  2912   0.138E-01
   1 F= -.58883057E+03 E0= -.58880682E+03  d E =-.474847E-01

  free  energy   TOTEN  =      -588.83056708 eV
  energy  without entropy=     -588.78308234  energy(sigma->0) =     -588.80682471
```

It started from PET-MAD's structure, slightly shaken. In 14 steps F fell by 0.17 eV, E0 ended at −588.8068 eV, and the largest force ended at 0.015 eV/Å. The relaxation and the second sampling of k took 50 min of wall time on 16 CPU cores.

Its atoms are H 1 to 91, Si 92 to 100, Sc 101 to 106 and Ti 107 to 115. These are the relaxed atoms nearest to the defect, and any others that moved far.

| Atom | From the defect (Å) | Offset x, y, z (Å) | Moved (Å) |
|---|---|---|---|
| H91 (the defect's) | 0.00 | 0.00 0.00 0.00 |  |
| Si98 | 1.62 | 1.56 0.43 −0.05 | 0.23 |
| Ti115 | 1.91 | −0.28 −0.53 1.81 | 0.09 |
| H87 | 2.23 | −0.24 1.31 1.79 | 0.21 |
| H90 | 2.24 | 1.65 0.16 −1.51 | 0.32 |
| Si95 | 2.29 | −2.24 0.45 −0.04 | 0.43 |
| H72 | 2.35 | 1.32 1.95 −0.05 | 0.03 |
| H60 | 2.36 | −1.89 −0.01 −1.41 | 0.17 |
| H75 | 2.46 | 1.34 −1.35 1.56 | 0.08 |
| H73 | 2.51 | −0.25 −2.30 0.99 | 0.01 |
| H42 | 2.80 | −2.00 1.96 −0.09 | 0.19 |
| H45 | 2.82 | −1.83 −1.41 1.61 | 0.02 |
| H74 | 3.13 | −0.44 −2.51 −1.81 | 0.07 |
| H65 | 3.20 | −0.06 −2.17 −2.35 | 0.05 |

E_defect − E_perfect = −588.8068 − (−585.0484) = −3.758 eV.

With the second sampling of k the same atoms gave this.

```
   1 F= -.58882429E+03 E0= -.58880060E+03  d E =-.473906E-01
```

There the difference is −588.8006 − (−585.0469) = −3.754 eV, which is the one used, as that mesh is denser. The error bar is √(0.005² + 0.000²), which is rounded to 0.01 eV.

Against the pure elements, E_f = −3.754 − (−3.399) = −0.35 ± 0.01 eV. It becomes −0.35 − (0.09) = −0.45 eV when fixed by the rival phases.

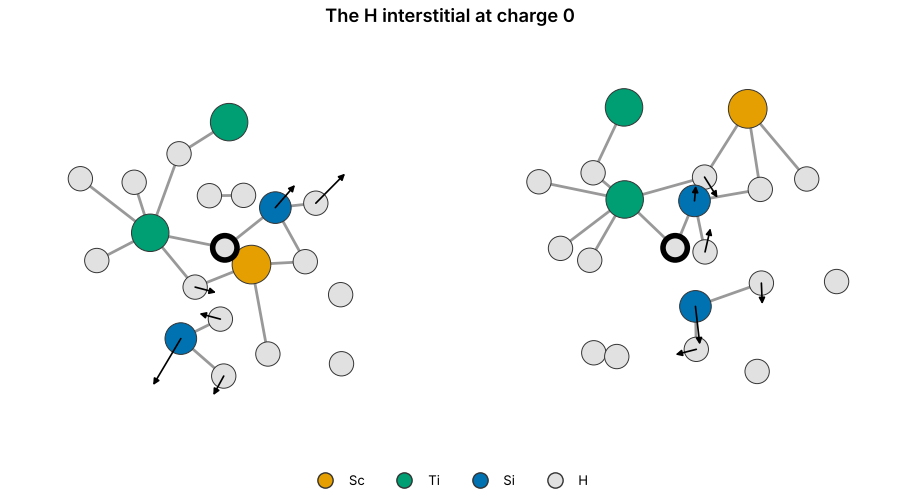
The relaxed atoms within 3.6 Å of the H interstitial at charge 0, in two views. The defect's own atom has a thick black ring. An arrow starts at an atom's new place and shows the move that brought it there, 3 times enlarged, where that is over 0.1 Å.

#### The H-on-Si antisite, on site Si1

##### Charge 0

VASP printed this energy after each step of the relaxation, in eV, and then these last iterations.

```
   1 F= -.57972784E+03 E0= -.57970152E+03  d E =-.526379E-01
   1 F= -.57980979E+03 E0= -.57978298E+03  d E =-.579810E+03
   2 F= -.57985037E+03 E0= -.57982359E+03  d E =-.579850E+03
   3 F= -.57986817E+03 E0= -.57984156E+03  d E =-.579868E+03
   4 F= -.57987883E+03 E0= -.57985219E+03  d E =-.579879E+03
   5 F= -.57988358E+03 E0= -.57985692E+03  d E =-.579884E+03
   6 F= -.57988622E+03 E0= -.57985952E+03  d E =-.579886E+03
   7 F= -.57988780E+03 E0= -.57986114E+03  d E =-.579888E+03
   8 F= -.57988887E+03 E0= -.57986218E+03  d E =-.579889E+03
   9 F= -.57989004E+03 E0= -.57986328E+03  d E =-.579890E+03
  10 F= -.57989140E+03 E0= -.57986462E+03  d E =-.579891E+03
  11 F= -.57989191E+03 E0= -.57986512E+03  d E =-.579892E+03
  12 F= -.57989266E+03 E0= -.57986595E+03  d E =-.579893E+03
  13 F= -.57989350E+03 E0= -.57986681E+03  d E =-.579893E+03
  14 F= -.57989276E+03 E0= -.57986596E+03  d E =-.579893E+03
   1 F= -.57989397E+03 E0= -.57986719E+03  d E =-.535646E-01

       N       E                     dE             d eps       ncg     rms          rms(c)
...
DAV:   2    -0.580118642572E+03   -0.16731E+00   -0.11069E+00  3896   0.416E+00    0.344E+00
DAV:   3    -0.579893674017E+03    0.22497E+00   -0.56172E-01  3864   0.249E+00    0.537E-01
DAV:   4    -0.579899695197E+03   -0.60212E-02   -0.59583E-02  3824   0.100E+00    0.649E-01
DAV:   5    -0.579894362263E+03    0.53329E-02   -0.25298E-02  3904   0.614E-01    0.244E-01
DAV:   6    -0.579894080709E+03    0.28155E-03   -0.43119E-03  3728   0.275E-01    0.144E-01
DAV:   7    -0.579893971879E+03    0.10883E-03   -0.11810E-03  3176   0.162E-01
   1 F= -.57989397E+03 E0= -.57986719E+03  d E =-.535646E-01

  free  energy   TOTEN  =      -579.89397188 eV
  energy  without entropy=     -579.84040732  energy(sigma->0) =     -579.86718960
```

It started from PET-MAD's structure, slightly shaken. In 16 steps F fell by 0.17 eV, E0 ended at −579.8672 eV, and the largest force ended at 0.040 eV/Å. The relaxation and the second sampling of k took 50 min of wall time on 16 CPU cores.

Its atoms are H 1 to 91, Si 92 to 99, Sc 100 to 105 and Ti 106 to 114. These are the relaxed atoms nearest to the defect, and any others that moved far.

| Atom | From the defect (Å) | Offset x, y, z (Å) | Moved (Å) |
|---|---|---|---|
| H91 (the defect's) | 0.00 | 0.00 0.00 0.00 | 1.33 |
| H90 | 0.75 | −0.07 −0.26 −0.70 | 0.60 |
| H72 | 2.38 | −0.03 0.36 2.35 | 1.89 |
| H30 | 2.89 | 2.88 −0.08 −0.04 | 0.30 |
| H60 | 2.91 | −2.91 −0.08 −0.03 | 0.34 |
| H20 | 2.91 | 1.53 0.53 −2.42 | 0.14 |
| H80 | 3.10 | −1.78 0.64 −2.46 | 0.22 |
| H74 | 3.11 | 1.33 2.78 −0.42 | 0.29 |
| H14 | 3.14 | 1.42 −2.71 −0.70 | 0.20 |
| H5 | 3.18 | 1.67 −2.37 −1.31 | 0.26 |
| H75 | 3.23 | −0.03 −1.44 2.89 | 0.03 |
| H65 | 3.30 | −1.60 −2.67 −1.08 | 0.43 |
| H89 | 3.30 | −1.42 0.23 −2.97 | 0.14 |
| H44 | 3.47 | −1.65 3.02 −0.40 | 0.19 |
| Si92 | 3.72 | 3.49 0.43 1.22 | 0.38 |
| Si95 | 3.75 | −3.52 0.43 1.22 | 0.35 |

E_defect − E_perfect = −579.8672 − (−585.0484) = 5.181 eV.

With the second sampling of k the same atoms gave this.

```
   1 F= -.57988247E+03 E0= -.57985495E+03  d E =-.550397E-01
```

There the difference is −579.8550 − (−585.0469) = 5.192 eV, which is the one used, as that mesh is denser. The error bar is √(0.011² + 0.002²), which is rounded to 0.01 eV.

Against the pure elements, E_f = 5.192 + (−8.702) − (−3.399) = −0.11 ± 0.01 eV. It becomes −0.11 + (0.07) − (0.09) = −0.13 eV when fixed by the rival phases.

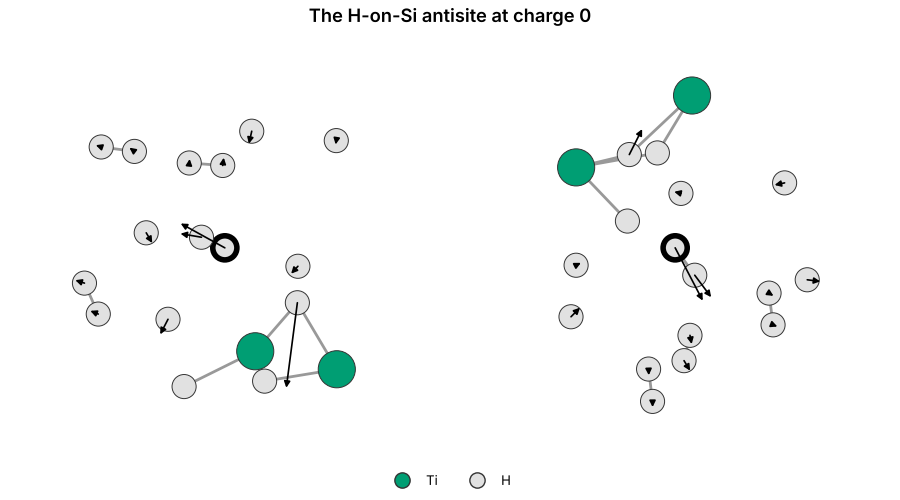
The relaxed atoms within 3.7 Å of the H-on-Si antisite at charge 0, in two views. The defect's own atom has a thick black ring. An arrow starts at an atom's new place and shows the move that brought it there, at true scale, where that is over 0.1 Å.

### All the formation energies

| Defect | fixed by the rival phases (eV) | Error bar (eV) |
|---|---|---|
| Sc vacancy | 0.95 | 0.02 |
| Sc interstitial | 1.82 | 0.01 |
| Sc-on-Ti antisite | 0.31 | 0.01 |
| Sc-on-Si antisite | 2.11 | 0.01 |
| Ti vacancy | 0.46 | 0.03 |
| Ti interstitial | 1.52 | 0.01 |
| Ti-on-Sc antisite | −0.06 | 0.01 |
| Ti-on-Si antisite | 1.78 | 0.01 |
| Si vacancy | 1.65 | 0.01 |
| Si interstitial | 1.31 | 0.01 |
| Si-on-Sc antisite | 0.56 | 0.02 |
| Si-on-Ti antisite | 0.80 | 0.02 |
| Si-on-H antisite | 0.66 | 0.01 |
| H vacancy | 0.10 | 0.01 |
| H interstitial | −0.45 | 0.01 |
| H-on-Si antisite | −0.13 | 0.01 |

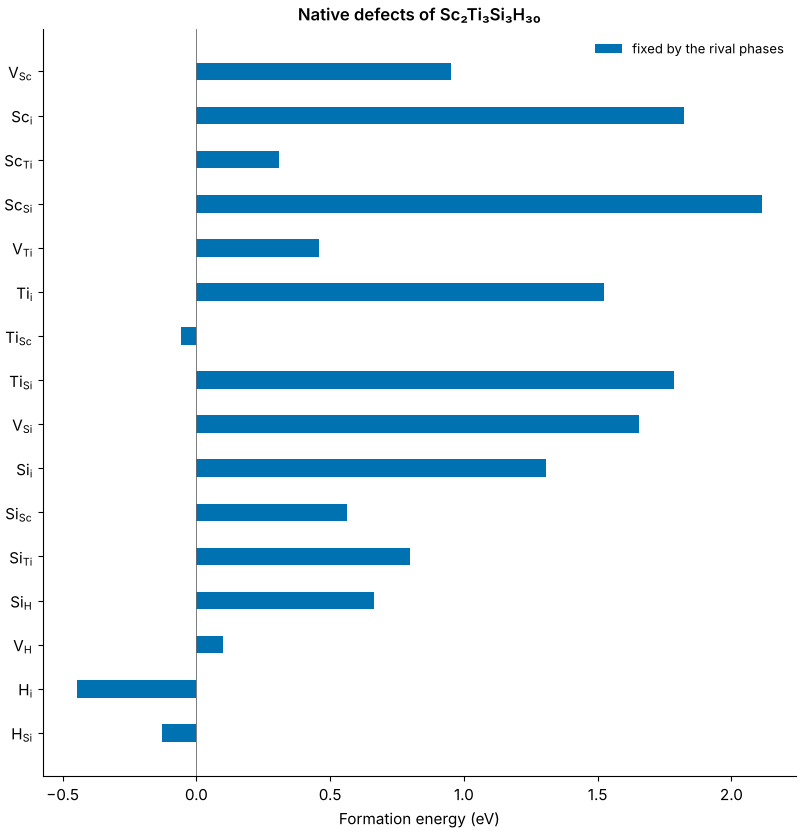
Each defect's formation energy at the chemical potentials that the neighbouring phases fix. V is a vacancy. A subscript i marks an interstitial. A pair of elements is an atom of the first on a site of the second.

### Disorder that keeps the composition

A set of defects that keeps the composition has an energy that depends on no chemical potential. Its members are far apart. In its error bar their changes with k add with their signs.

| Set | Defects | Their E_f against the pure elements (eV) | Sum (eV) | For each defect (eV) |
|---|---|---|---|---|
| H Frenkel pair | H vacancy, H interstitial | (0.01) + (−0.35) | −0.35 ± 0.02 | −0.17 |
| Sc–Ti exchange | Sc-on-Ti antisite, Ti-on-Sc antisite | (−0.55) + (0.81) | 0.25 ± 0.01 | 0.13 |
| Si–H exchange | Si-on-H antisite, H-on-Si antisite | (0.65) + (−0.11) | 0.53 ± 0.02 | 0.27 |
| Schottky set | 30 × H vacancy, 2 × Sc vacancy, 3 × Si vacancy, 3 × Ti vacancy | 30 × (0.01) + 2 × (3.39) + 3 × (1.58) + 3 × (2.04), with 38 atoms returned to the crystal at −0.176 each | 11.18 ± 0.22 | 0.29 |
| Ti Frenkel pair | Ti vacancy, Ti interstitial | (2.04) + (−0.05) | 1.98 ± 0.02 | 0.99 |
| Ti–Si exchange | Ti-on-Si antisite, Si-on-Ti antisite | (0.13) + (2.45) | 2.58 ± 0.02 | 1.29 |
| Sc–Si exchange | Sc-on-Si antisite, Si-on-Sc antisite | (−0.40) + (3.08) | 2.67 ± 0.03 | 1.34 |
| Sc Frenkel pair | Sc vacancy, Sc interstitial | (3.39) + (−0.62) | 2.77 ± 0.03 | 1.39 |
| Si Frenkel pair | Si vacancy, Si interstitial | (1.58) + (1.38) | 2.96 ± 0.01 | 1.48 |

### Limits

The supercell has 114 atoms, and no larger one was tried. Each kind was calculated on one site, from one start. Clusters and impurities are left out, so the cheapest defect is only that among defects of single atoms. The crystal has covalent Si–H and Si–Si bonds, so a defect of a whole bonded group, which wasn't tried, could be cheaper. In 1 of the states that count the energy had nearly stopped falling, but a force of over 0.1 eV/Å was left. The error bars cover the k-points, and the unfinished relaxation, and leave out the cell's size, the functional and any lower minimum that no start found.
